# Simulated properties of ErCrInO5, polymorph S442

The nominal charges in ErCrInO5 are Er +3, Cr +6, In +1 and O -2. A structure search gave the polymorphs and their orderings their names. “The learned potential” is the interatomic potential of that search. Our DFT code, like VASP, is a plane-wave DFT code. These logs supplement a report on the compound, whose other calculations supply the inputs that aren't derived here.

S442, an ordered state, as relaxed in r²SCAN+rVV10 with no U, in fractional coordinates:
P-1; a 6.327, b 6.968, c 9.222, α 68.1, β 89.1, γ 89.7
Er 2i 0.266 0.145 0.976
Er 2i 0.748 0.365 0.029
Cr 2i 0.058 0.201 0.351
Cr 2i 0.933 0.286 0.677
In 2i 0.418 0.050 0.649
In 2i 0.569 0.446 0.353
O 2i 0.968 0.098 0.587
O 2i 0.545 0.566 0.113
O 2i 0.067 0.454 0.370
O 2i 0.443 0.927 0.891
O 2i 0.771 0.229 0.297
O 2i 0.226 0.275 0.710
O 2i 0.631 0.319 0.600
O 2i 0.105 0.310 0.119
O 2i 0.362 0.168 0.404
O 2i 0.890 0.173 0.881
Er has 7 O at 2.18–2.53 Å; Cr has 5 or 6 O at 1.70–2.09 Å, not counting any longer bonds; In has 6 O at 2.07–2.25 Å.
By those neighbours, the Er polyhedra share edges with one another and form sheets; the Cr polyhedra share corners and edges with one another and form chains; the In polyhedra share edges with one another and form chains. All the bonds between cations and anions together form a three-dimensional network.

A calculation below may use another cell or other axes, or relax the structure again.

## Magnetism of ErCrInO5, polymorph S442

These runs look for the magnetic ground state. They fix a Hubbard U, try several fillings of the open shells, and go on to compare spin orders where there are any to compare.

Starting structure, polymorph S442, as r²SCAN+rVV10 relaxed it
atoms  volume (Å³ an atom)
32     11.787

Our DFT code, linear response in r²SCAN+U, polymorph S442, in a first state, with U in = Cr 4.0 eV, Er 4.0 eV, cell repeated 2×1×1
Crystal: 64 atoms, lattice volume = 754.338 Å³
Cr (atom 20 and its equivalents): n₀ = 4.1693, χ₀ = -0.3766 eV⁻¹, χ = -0.1266 eV⁻¹, U = 5.210 eV
Cr (atom 21 and its equivalents): n₀ = 4.1622, χ₀ = -0.4916 eV⁻¹, χ = -0.1365 eV⁻¹, U = 5.267 eV
Cr (atom 22 and its equivalents): n₀ = 4.1622, χ₀ = -0.4916 eV⁻¹, χ = -0.1365 eV⁻¹, U = 5.267 eV
Cr (atom 23 and its equivalents): n₀ = 4.1693, χ₀ = -0.3766 eV⁻¹, χ = -0.1266 eV⁻¹, U = 5.210 eV
Er (atom 28 and its equivalents): n₀ = 11.0004, χ₀ = -0.0129 eV⁻¹, χ = -0.0128 eV⁻¹, U = 0.711 eV
Er (atom 29 and its equivalents): n₀ = 10.9997, χ₀ = -0.0129 eV⁻¹, χ = -0.0128 eV⁻¹, U = 0.670 eV
Er (atom 30 and its equivalents): n₀ = 10.9997, χ₀ = -0.0129 eV⁻¹, χ = -0.0128 eV⁻¹, U = 0.670 eV
Er (atom 31 and its equivalents): n₀ = 11.0004, χ₀ = -0.0129 eV⁻¹, χ = -0.0128 eV⁻¹, U = 0.711 eV

Our DFT code, linear response in r²SCAN+U, polymorph S442, in the lowest state of the search below, with U in = Cr 5.24 eV, Er 4.0 eV, cell repeated 2×1×1
Crystal: 64 atoms, lattice volume = 754.338 Å³
Cr (atom 20 and its equivalents): n₀ = 4.1452, χ₀ = -0.2915 eV⁻¹, χ = -0.1200 eV⁻¹, U = 4.888 eV
Cr (atom 21 and its equivalents): n₀ = 4.1328, χ₀ = -0.4338 eV⁻¹, χ = -0.1339 eV⁻¹, U = 5.158 eV
Cr (atom 22 and its equivalents): n₀ = 4.1328, χ₀ = -0.4338 eV⁻¹, χ = -0.1339 eV⁻¹, U = 5.158 eV
Cr (atom 23 and its equivalents): n₀ = 4.1452, χ₀ = -0.2915 eV⁻¹, χ = -0.1200 eV⁻¹, U = 4.888 eV
Er (atom 28 and its equivalents): n₀ = 11.0004, χ₀ = -0.0129 eV⁻¹, χ = -0.0128 eV⁻¹, U = 0.731 eV
Er (atom 29 and its equivalents): n₀ = 10.9994, χ₀ = -0.0130 eV⁻¹, χ = -0.0128 eV⁻¹, U = 0.700 eV
Er (atom 30 and its equivalents): n₀ = 10.9994, χ₀ = -0.0130 eV⁻¹, χ = -0.0128 eV⁻¹, U = 0.699 eV
Er (atom 31 and its equivalents): n₀ = 11.0004, χ₀ = -0.0129 eV⁻¹, χ = -0.0128 eV⁻¹, U = 0.731 eV

U by element, polymorph S442. The U used comes from the state before the last search, as the mean over that element's sites, and the last column is how far it moves when recalculated in that search's lowest state
element  U used (eV)  from                           change (eV)
Cr       5.24         linear response                -0.22
Er       4.0          not calculated: a trial value  no usable value

Occupation-matrix control in r²SCAN+U, polymorph S442, Cr with 0 electrons: 1 of 1 starts converged (the shell has 1 high-spin filling), and the lowest 1 are listed. Heights are counted from the state that the search began with, which lies below them all
start           above lowest (eV an ion)  gap (eV)  moments (μB)
↑ none, ↓ none  0.1523                    0.10      O |m| 0.03 to 0.17 Cr |m| 1.57 to 2.21 Er |m| 2.96 to 2.97

Occupation-matrix control in r²SCAN+U, polymorph S442, Er with 11 electrons: 63 of 63 starts converged, and the lowest 40 end within 1 meV an ion of each other.

above lowest (eV an ion)  gap (eV)  moments (μB)
0.0000                    0.12      O |m| 0.02 to 0.38 Cr |m| 1.61 to 2.26 Er |m| 2.96 to 2.97

U-ramping in r²SCAN+U, polymorph S442
share of U  E (eV)        gap (eV)
0           -95778.12618  0.239
0.1         -95776.28739  0.27
0.2         -95774.47688  0.291
0.4         -95770.94701  0.27
0.6         -95767.55087  0.21
0.8         -95764.30806  0.154
1           -95761.22567  0.12

The routes to the ground state at that U, polymorph S442. Each is named for its start, which the run is free to leave. The fillings tried have the nominal charge's count of electrons, or one within an electron of it. Where none of them beat the state that the search began with, an element's lowest filling is that state's
route                          E (eV)        gap (eV)  moments (μB)
lowest of all                  -95761.24559  0.118     O |m| 0.02 to 0.38 Cr +2.26,+1.61,+1.61,+2.26 Er +2.96,+2.97,+2.97,+2.96
each element's lowest filling  -95761.24558  0.118     O |m| 0.02 to 0.38 Cr +2.26,+1.61,+1.61,+2.26 Er +2.96,+2.97,+2.97,+2.96
Our code's search              -95761.23761  0.118     O |m| 0.02 to 0.38 Cr +2.26,+1.61,+1.61,+2.26 Er +2.96,+2.97,+2.97,+2.96
U-ramping                      -95761.22567  0.12      O |m| 0.02 to 0.38 Cr +2.26,+1.61,+1.61,+2.26 Er +2.97,+2.97,+2.97,+2.97

Unlike fillings after relaxation of the cell and atoms in r²SCAN+U+D4, polymorph S442. The spin orders are calculated on filling 1
state      atoms  volume (Å³ an atom)  space group  E (eV)        gap (eV)  moments (μB)
filling 1  32     12.082               P-1          -95764.80463  0.187     O |m| 0.02 to 0.47 Cr +2.39,+1.66,+1.66,+2.39 Er +2.97,+2.97,+2.97,+2.97
filling 2  32     12.086               P-1          -95764.74642  0.103     O |m| 0.02 to 0.48 Cr +2.41,+1.66,+1.66,+2.41 Er +2.97,+2.97,+2.97,+2.97

The same in HSE06+D4, polymorph S442
state      E (eV)        gap (eV)  moments (μB)
filling 1  -95638.41951  1.051     O |m| 0.00 to 0.39 Cr +2.26,+1.34,+1.34,+2.26 Er +2.97,+2.97,+2.97,+2.97
filling 2  -95638.38158  1.11      O |m| 0.00 to 0.38 Cr +2.29,+1.31,+1.31,+2.29 Er +2.97,+2.97,+2.97,+2.97

The primitive cell to which the supercells and wavevectors below refer, and its spins, polymorph S442
a =   6.3589   0.0063   0.0010  (Å; length 6.359)
b =   0.0479   7.0580   0.0014  (Å; length 7.058)
c =   0.1444   3.4831   8.6148  (Å; length 9.293)
element  fractional position   moment (μB)
Cr       0.0617 0.1993 0.3488  +2.39
Cr       0.9264 0.2812 0.6780  +1.66
Cr       0.0740 0.7196 0.3215  +1.66
Cr       0.9387 0.8014 0.6507  +2.39
Er       0.2663 0.1468 0.9734  +2.97
Er       0.7489 0.3661 0.0295  +2.97
Er       0.2515 0.6347 0.9700  +2.97
Er       0.7342 0.8540 0.0262  +2.97

Collinear spin orders in r²SCAN+U, polymorph S442, with the occupation matrices held (which in tests changed such energies by up to about a third): the lowest 14 of 46, each against parallel spins in its own supercell (rows of the matrix on the primitive cell)
supercell    spins             above parallel (meV a primitive cell)  gap (eV)
100/010/002  uuuuuuuudddddddd  2.474                                  0.22
100/010/001  uuuuuddu          3.456                                  0.03
100/010/001  uuuuduud          4.094                                  0.04
100/010/001  uuuuuddd          5.670                                  0.04
100/010/002  ddddudduuuuuduud  7.230                                  0.21
100/010/001  uuuudddd          8.360                                  0.05
100/010/002  dddduuuuuuuuudud  10.098                                 0.18
101/010/002  dudududuudududud  11.180                                 0.17
101/010/002  duduudduududduud  15.796                                 0.17
101/010/002  duduuuuuududuuuu  16.327                                 0.15
101/010/002  ududuudududuudud  19.738                                 0.17
101/010/002  ududdudududuudud  21.216                                 0.18
100/010/001  ududdudu          67.282                                 0.14
101/010/002  dddduuuuuuuudddd  68.858                                 0.19

The order that is called the lowest from here on, polymorph S442
uuuuuuuu in 100/010/001

Heisenberg fit, E = −Σ J s·s′ over pairs of unit spins within 7.0 Å, polymorph S442: 46 orders, rms energy 257.033 meV, rms miss of an order that is left out 22.605 meV
pair   distance (Å)  pairs a cell  J (meV)         error (meV)
Cr–Cr  3.23–3.42     3             17.049          1.258
Cr–Cr  3.49–3.59     4             48.748          0.730
Cr–Cr  3.70–3.70     1             -5.255          3.002
Cr–Cr  5.89–5.95     2             -2.087          1.448
Cr–Cr  6.10–6.12     5             -2.902          0.852
Cr–Cr  6.34–6.52     9             0.483           0.423
Cr–Er  3.36–3.42     4             0.861           0.866
Cr–Er  3.69–3.89     8             0.479           0.541
Cr–Er  4.82–5.00     10            0.352           0.431
Cr–Er  5.13–5.13     2             not determined
Cr–Er  5.79–5.95     6             not determined
Cr–Er  6.03–6.18     16            not determined
Cr–Er  6.24–6.41     14            not determined
Er–Er  3.43–3.63     8             not determined
Er–Er  3.66–3.74     3             not determined
Er–Er  3.91–3.91     1             not determined
Er–Er  6.01–6.17     4             not determined
Er–Er  6.24–6.36     8             not determined

Our DFT code, HSE06, polymorph S442, the lowest order, run in supercell 100/010/002
Crystal: 64 atoms, lattice volume = 773.217 Å³
Magnetization: 40.0000 μB (336.0000 up, 296.0000 down)
Absolute magnetization: 45.7728 μB (∫|ρ↑−ρ↓|, with the PAW one-centre terms)
E sigma→0 (E₀):  -191262.012345 eV

Our DFT code, HSE06, polymorph S442, a rival (uuuuuuuudddddddd in 100/010/002), run in supercell 100/010/002
Crystal: 64 atoms, lattice volume = 773.217 Å³
Magnetization: 0.0000 μB (316.0000 up, 316.0000 down)
Absolute magnetization: 45.7456 μB (∫|ρ↑−ρ↓|, with the PAW one-centre terms)
E sigma→0 (E₀):  -191262.022520 eV

That rival above the lowest order, polymorph S442. It is the closest among the orders that fit one supercell with the lowest, kept their moments before the hybrid and differ from it in the fitted pairs' alignments. The hybrid's difference is rounded to a hundredth of a meV
functional  meV a primitive cell
r²SCAN+U    2.474
HSE06       -5.090

Classical Monte Carlo on the fitted couplings, without anisotropy, polymorph S442. Those that aren't determined keep the damped fit's own values. The order parameter m is the root of the spins' share in their strongest wavevector, and the other columns are the largest cell's. χ is from the net moment's mean square with nothing subtracted, so in a cell with a net moment it grows with the cell
T (K)  m, 512 spins  m, 1152 spins  m, 3072 spins  C (k_B a spin)  χ (μB/T a spin)  net moment / saturation  wavevector
50     0.634         0.631          0.627          0.61            0.0389           0.020                    0 0 0.5
65.7   0.605         0.603          0.598          0.55            0.0309           0.020                    0 0 0.5
81.2   0.570         0.572          0.565          0.54            0.0304           0.022                    0 0 0.5
108    0.522         0.495          0.516          0.75            0.022            0.022                    0 0 0.5
143    0.401         0.401          0.423          0.60            0.0221           0.025                    0 0 0.5
177    0.336         0.302          0.274          0.64            0.027            0.031                    0 0 0.5
235    0.290         0.210          0.143          0.79            0.0162           0.028                    0.125 0 0.5
300    0.252         0.175          0.115          0.49            0.0115           0.026                    0.125 0 0.5
385    0.231         0.162          0.104          0.32            0.00651          0.022                    0.125 0 0.667

Peaks in that Monte Carlo, polymorph S442
spins  peak of m's variance (K)  maximum of smoothed C (K)  its height (k_B a spin)
512    149.81                    2 (the coldest run)        1.08
1152   152.64                    2 (the coldest run)        1.23
3072   165.18                    2 (the coldest run)        1.31
peak of m's variance for 8 sets of couplings drawn from the fit's errors, each cooled through half as many temperatures, 512 spins (K): 173.76, 164.75, 115.96, 128.21, 57.74, 153.5, 157.88, 76.29
their standard deviation (K): 42.66
m at the lowest temperature (2 K), from the smallest cell to the largest: 0.868, 0.865, 0.860
the largest cell's strongest wavevector at the 46 temperatures below the peak: 0 0 0.5 at 46
its highest m there: 0.860

The lowest order after its own relaxation in r²SCAN+U+D4, polymorph S442
state         atoms  volume (Å³ an atom)  space group  E (eV)        gap (eV)  moments (μB)
lowest order  32     12.088               P-1          -95764.76162  0.107     O |m| 0.02 to 0.48 Cr +2.41,+1.66,+1.66,+2.41 Er +2.97,+2.97,+2.97,+2.97



Our DFT code, the run with spin–orbit coupling, polymorph S442. Fully relativistic potentials give this energy a zero of its own.
r²SCAN+U gives a shell that isn't half full too little orbital moment, in an f shell by several times, so its orbital and total moments here are unreliable
Magnetization: |M| = 19.8007 μB,  M = (+19.8007, -0.0001, +0.0015) μB
E sigma→0 (E₀):  -95630.563704 eV
--- Hubbard shell moments (per corrected site; Tr N in electrons; μ in μ_B) ---
  shell 0 (Cr): Tr N=4.1195  μ_S=(+2.8866, -0.0002, -0.0001)  μ_L=(-0.0372, +0.0004, -0.0010)  μ=(+2.8495, +0.0002, -0.0011)
  shell 1 (Cr): Tr N=4.1190  μ_S=(+2.1211, +0.0005, -0.0000)  μ_L=(-0.0190, +0.0014, +0.0011)  μ=(+2.1021, +0.0018, +0.0010)
  shell 2 (Cr): Tr N=4.1194  μ_S=(+2.1194, +0.0001, +0.0002)  μ_L=(-0.0190, +0.0015, +0.0010)  μ=(+2.1004, +0.0016, +0.0012)
  shell 3 (Cr): Tr N=4.1193  μ_S=(+2.8871, -0.0002, -0.0001)  μ_L=(-0.0371, +0.0004, -0.0010)  μ=(+2.8499, +0.0002, -0.0011)
  shell 4 (Er): Tr N=10.9997  μ_S=(+2.9023, +0.0002, +0.0002)  μ_L=(+0.9808, +0.0012, -0.0007)  μ=(+3.8831, +0.0014, -0.0004)
  (the other shells' lines are left out)

Our DFT code, high-frequency dielectric response in HSE06, polymorph S442
The run left the spins that it started with, so it sets no share of exact exchange, and the final method is HSE06+D4.

On the structure relaxed in HSE06+D4, polymorph S442 (32 atoms, P-1, 11.798 Å³ an atom). The gaps are between the points of a coarse k-mesh, and so are upper limits
method and order        E (eV)        gap (eV)  net moment (μB)  moments (μB)
HSE06+D4, lowest order  -95639.03546  1.926     20.0             O |m| 0.00 to 0.13 Cr +2.34,+0.90,+0.90,+2.34 Er +2.96,+2.97,+2.97,+2.96
before this relaxation a finer mesh gave this order a much smaller gap or none, so these gaps may come from the mesh

The lowest order's own cell after that relaxation, and its moments over 0.3 μB, polymorph S442
a =   6.3309   0.0080   0.0000  (Å; length 6.331)
b =   0.0497   6.9621  -0.0102  (Å; length 6.962)
c =   0.1434   3.4217   8.5604  (Å; length 9.220)
element  fractional position   moment (μB)
Cr       0.0589 0.1988 0.3491  +2.34
Cr       0.9377 0.2845 0.6771  +0.90
Cr       0.0628 0.7163 0.3224  +0.90
Cr       0.9415 0.8019 0.6505  +2.34
Er       0.2667 0.1457 0.9757  +2.96
Er       0.7496 0.3662 0.0296  +2.97
Er       0.2508 0.6345 0.9699  +2.97
Er       0.7337 0.8550 0.0238  +2.96

### Limits

An order is the lowest only among the collinear ones that were tried, and on the one state of the open shells that they started from. Any temperature is for classical spins with fitted couplings. For an open f shell that isn't half filled, those leave out the shell's large anisotropy, and the temperature is no prediction.

## Charges and bonding of ErCrInO5 in polymorph S442

It is one ordered structure, in space group P-1.

Bader's analysis divides space at the surfaces across which the electron density has no gradient, so that each nucleus has a basin. The basins were found in the density of all electrons, rebuilt from the projector-augmented waves, with the weights of Yu and Trinkle in critic2. The smooth valence density was then added up in them, since a grid can't resolve the cusps at the nuclei.

The cell has 32 atoms, and these vectors in Å, which fix the axes x, y and z and all fractional coordinates: a₁ = (6.3271, -0.0030, 0.0038); a₂ = (0.0374, 6.9683, 0.0020); a₃ = (0.1425, 3.4393, 8.5557). The 4f electrons of Er are kept in the core, so their levels, moments and transitions are left out. The density is that of r²SCAN+rVV10 in VASP at 600 eV, on a 3×3×2 mesh of k-points, and is tabulated on a grid of 96×100×144 points. A Hubbard U − J of 1.8 eV on the d shell of Cr is added, as calculated in VASP for this composition, chosen within the range tried to match half of HSE06's gap, and the structure is kept as it was relaxed, without a U and with the relaxation's own spins. The spins are parallel, as in the relaxation, which need not be the lowest order.

```
       N       E                     dE             d eps       ncg     rms          rms(c)
DAV:   1     0.879902878598E+04    0.87990E+04   -0.75242E+04 10744   0.592E+03
DAV:   2     0.367336888795E+04   -0.51257E+04   -0.45788E+04  9006   0.205E+03
DAV:   3     0.966685347963E+03   -0.27067E+04   -0.25562E+04 11032   0.108E+03
DAV:   4    -0.486167150196E+02   -0.10153E+04   -0.93729E+03 12792   0.765E+02
DAV:   5    -0.409608139090E+03   -0.36099E+03   -0.33758E+03 12200   0.584E+02
DAV:   6    -0.551102043296E+03   -0.14149E+03   -0.13364E+03 13072   0.384E+02    0.120E+02
DAV:   7    -0.462537483039E+03    0.88565E+02   -0.59634E+02 12368   0.290E+02    0.648E+01
DAV:   8    -0.474319041188E+03   -0.11782E+02   -0.21276E+02 13280   0.147E+02    0.424E+01
DAV:   9    -0.479211022877E+03   -0.48920E+01   -0.74925E+01 13248   0.875E+01    0.291E+01
DAV:  10    -0.482055181835E+03   -0.28442E+01   -0.39439E+01 13264   0.649E+01    0.181E+01
DAV:  11    -0.483966907287E+03   -0.19117E+01   -0.16675E+01 13240   0.458E+01    0.115E+01
DAV:  12    -0.484410997815E+03   -0.44409E+00   -0.65150E+00 13280   0.237E+01    0.694E+00
DAV:  13    -0.484542137024E+03   -0.13114E+00   -0.33400E+00 13224   0.170E+01    0.540E+00
DAV:  14    -0.484703765988E+03   -0.16163E+00   -0.18114E+00 13208   0.107E+01    0.281E+00
DAV:  15    -0.484779199739E+03   -0.75434E-01   -0.78261E-01 13200   0.786E+00    0.926E-01
DAV:  16    -0.484815547889E+03   -0.36348E-01   -0.36392E-01 13120   0.390E+00    0.434E-01
DAV:  17    -0.484832523875E+03   -0.16976E-01   -0.18328E-01 13280   0.285E+00    0.297E-01
DAV:  18    -0.484841437409E+03   -0.89135E-02   -0.94969E-02 13274   0.185E+00    0.197E-01
DAV:  19    -0.484846563135E+03   -0.51257E-02   -0.50059E-02 13120   0.145E+00    0.111E-01
DAV:  20    -0.484849181284E+03   -0.26181E-02   -0.25465E-02 12812   0.914E-01    0.106E-01
DAV:  21    -0.484850570312E+03   -0.13890E-02   -0.13334E-02 10472   0.698E-01    0.708E-02
DAV:  22    -0.484851300905E+03   -0.73059E-03   -0.70437E-03 11252   0.487E-01    0.485E-02
DAV:  23    -0.484851671437E+03   -0.37053E-03   -0.37126E-03 10480   0.371E-01    0.352E-02
DAV:  24    -0.484851867705E+03   -0.19627E-03   -0.19556E-03  9128   0.242E-01    0.213E-02
DAV:  25    -0.484851979961E+03   -0.11226E-03   -0.10382E-03  8256   0.209E-01    0.135E-02
DAV:  26    -0.484852036318E+03   -0.56357E-04   -0.55933E-04  8466   0.144E-01    0.936E-03
DAV:  27    -0.484852065567E+03   -0.29249E-04   -0.29391E-04  7328   0.118E-01    0.710E-03
DAV:  28    -0.484852081895E+03   -0.16328E-04   -0.15384E-04  6848   0.914E-02    0.598E-03
DAV:  29    -0.484852089562E+03   -0.76661E-05   -0.82516E-05  6648   0.742E-02
   1 F= -.48485209E+03 E0= -.48485209E+03  d E =-.671845E-33  mag=     8.0000
```

This is critic2's table, with the atoms in order of atomic number. Volumes are in bohr³, each of 0.14818 Å³. The last column has the valence electrons in each basin, and the columns cp, ncp and mult, which label the sites, aren't used. Nor are Pop and Lap, the sums of the whole density and its Laplacian, which the cusps spoil.

```
* Integrated atomic properties
# Integrable properties 1 to 4
# Id   cp   ncp   Name  Z   mult     Volume            Pop             Lap          electrons
  1    1    1      O    8   --   7.82097625E+01  9.11843187E+00  8.23599266E-01  7.11650530E+00
  2    2    2      O    8   --   8.54045490E+01  9.32710629E+00  1.42292043E-01  7.31243818E+00
  3    3    3      O    8   --   8.07299904E+01  8.94738946E+00 -1.48269182E+00  6.99110439E+00
  4    4    4      O    8   --   8.59809046E+01  9.33360474E+00  3.45274421E-02  7.31990967E+00
  5    5    5      O    8   --   7.79616512E+01  9.32809345E+00  2.83328110E-02  7.25148715E+00
  6    6    6      O    8   --   7.95041289E+01  9.21733039E+00  1.05676113E-02  7.23801784E+00
  7    7    7      O    8   --   8.46068471E+01  9.23309692E+00  8.35075351E-02  7.25635005E+00
  8    8    8      O    8   --   9.81239141E+01  9.47647677E+00 -1.09517598E-01  7.33436882E+00
  9    9    9      O    8   --   8.39992627E+01  9.27845041E+00 -8.13707657E-02  7.26433396E+00
  10   10   10     O    8   --   9.29642847E+01  9.20104076E+00  8.77888081E-01  7.19311753E+00
  11   11   3      O    8   --   8.07299904E+01  8.94738946E+00 -1.48269182E+00  6.99110439E+00
  12   12   4      O    8   --   8.59809046E+01  9.33360474E+00  3.45274420E-02  7.31990967E+00
  13   13   1      O    8   --   7.82097625E+01  9.11843187E+00  8.23599266E-01  7.11650530E+00
  14   14   2      O    8   --   8.54045490E+01  9.32710629E+00  1.42292044E-01  7.31243818E+00
  15   15   6      O    8   --   7.95041289E+01  9.21733039E+00  1.05676113E-02  7.23801784E+00
  16   16   5      O    8   --   7.79616512E+01  9.32809345E+00  2.83328110E-02  7.25148715E+00
  17   17   9      O    8   --   8.39992627E+01  9.27845041E+00 -8.13707657E-02  7.26433396E+00
  18   18   10     O    8   --   9.29642847E+01  9.20104076E+00  8.77888081E-01  7.19311753E+00
  19   19   7      O    8   --   8.46068471E+01  9.23309692E+00  8.35075350E-02  7.25635005E+00
  20   20   8      O    8   --   9.81239141E+01  9.47647677E+00 -1.09517598E-01  7.33436882E+00
  21   21   11     Cr   24  --   4.94073261E+01  2.11761497E+01  9.72833322E-01  1.19523389E+01
  22   22   12     Cr   24  --   4.82627960E+01  2.08246723E+01 -1.12798741E-02  1.18894877E+01
  23   23   12     Cr   24  --   4.82627960E+01  2.08246723E+01 -1.12798741E-02  1.18894877E+01
  24   24   11     Cr   24  --   4.94073261E+01  2.11761497E+01  9.72833322E-01  1.19523389E+01
  25   25   13     In   49  --   7.78956731E+01  4.56443411E+01 -2.36890162E-01  1.10432901E+01
  26   26   14     In   49  --   7.88065130E+01  4.52638754E+01 -2.67395510E-01  1.10493809E+01
  27   27   14     In   49  --   7.88065130E+01  4.52638754E+01 -2.67395510E-01  1.10493809E+01
  28   28   13     In   49  --   7.78956731E+01  4.56443411E+01 -2.36890162E-01  1.10432901E+01
  29   29   15     Er   68  --   8.48419987E+01  6.10186034E+01  1.60911525E-01  6.89792220E+00
  30   30   16     Er   68  --   8.59320402E+01  6.34497006E+01 -9.45313905E-01  6.88994666E+00
  31   31   16     Er   68  --   8.59320402E+01  6.34497006E+01 -9.45313905E-01  6.88994666E+00
  32   32   15     Er   68  --   8.48419987E+01  6.10186034E+01  1.60911525E-01  6.89792220E+00
------------------------------------------------------------------------------------------------
  Sum                            2.54526328E+03  6.99676727E+02 -7.72570896E-12  2.63999999E+02
```

critic2 took 3.7 s, reading the grids included, with 16 threads (AMD EPYC).

The basins hold 264.000 of the cell's 264 valence electrons, and fill 377.17 of its 377.17 Å³. An atom's charge is the valence count that the calculation gives it, less the electrons N in its basin. Its radius is that of a sphere of the basin's volume.

The moments are sums of VASP's spin density in soft-edged spheres round the atoms, as large as can be without overlapping (radii O 0.77 Å, Cr 0.77 Å). They miss the spin between the spheres, so they can lie below VASP's projected moments.

| Site | Atoms | Fractional position | Valence | N | Charge (e) | Volume (Å³) | Radius (Å) | Moment in a sphere (μB) |
| --- | --- | --- | --- | --- | --- | --- | --- | --- |
| Er1 | 2 | 0.266 0.145 0.976 | 9 | 6.898 | +2.102 | 12.57 | 1.44 | 0.00, 0.00 |
| Er2 | 2 | 0.748 0.365 0.029 | 9 | 6.890 | +2.110 | 12.73 | 1.45 | 0.00, 0.00 |
| Cr1 | 2 | 0.058 0.201 0.351 | 14 | 11.952 | +2.048 | 7.32 | 1.20 | +1.88, +1.88 |
| Cr2 | 2 | 0.933 0.286 0.677 | 14 | 11.889 | +2.111 | 7.15 | 1.20 | +1.40, +1.40 |
| In1 | 2 | 0.418 0.050 0.649 | 13 | 11.043 | +1.957 | 11.54 | 1.40 | 0.00, 0.00 |
| In2 | 2 | 0.569 0.446 0.353 | 13 | 11.049 | +1.951 | 11.68 | 1.41 | 0.00, 0.00 |
| O1 | 2 | 0.968 0.098 0.587 | 6 | 7.117 | -1.117 | 11.59 | 1.40 | -0.11, -0.11 |
| O2 | 2 | 0.545 0.566 0.113 | 6 | 7.312 | -1.312 | 12.66 | 1.45 | -0.01, -0.01 |
| O3 | 2 | 0.067 0.454 0.370 | 6 | 6.991 | -0.991 | 11.96 | 1.42 | -0.21, -0.21 |
| O4 | 2 | 0.443 0.927 0.891 | 6 | 7.320 | -1.320 | 12.74 | 1.45 | 0.00, 0.00 |
| O5 | 2 | 0.771 0.229 0.297 | 6 | 7.252 | -1.252 | 11.55 | 1.40 | +0.01, +0.01 |
| O6 | 2 | 0.226 0.275 0.710 | 6 | 7.238 | -1.238 | 11.78 | 1.41 | +0.02, +0.02 |
| O7 | 2 | 0.631 0.319 0.600 | 6 | 7.256 | -1.256 | 12.54 | 1.44 | +0.01, +0.01 |
| O8 | 2 | 0.105 0.310 0.119 | 6 | 7.334 | -1.334 | 14.54 | 1.51 | +0.01, +0.01 |
| O9 | 2 | 0.362 0.168 0.404 | 6 | 7.264 | -1.264 | 12.45 | 1.44 | +0.01, +0.01 |
| O10 | 2 | 0.890 0.173 0.881 | 6 | 7.193 | -1.193 | 13.78 | 1.49 | -0.01, -0.01 |

For an error bar the charges were found again in r²SCAN+U with lighter settings: 500 eV, a 2×2×1 mesh, a grid of 80×90×120 points and no rVV10.

```
* Integrated atomic properties
# Integrable properties 1 to 4
# Id   cp   ncp   Name  Z   mult     Volume            Pop             Lap          electrons
  1    1    1      O    8   --   7.86343024E+01  9.07035497E+00  4.95057951E-01  7.13231562E+00
  2    2    2      O    8   --   8.53240045E+01  9.29379047E+00  3.00981914E-01  7.31123112E+00
  3    3    3      O    8   --   8.10139936E+01  8.94471959E+00  9.72687503E-01  6.98869363E+00
  4    4    4      O    8   --   8.59364270E+01  9.30262327E+00  5.93487499E-02  7.31988888E+00
  5    5    5      O    8   --   7.77419550E+01  9.19435673E+00  2.21280362E-01  7.24536455E+00
  6    6    6      O    8   --   7.93382737E+01  9.37033684E+00  6.00353203E-01  7.23729066E+00
  7    7    7      O    8   --   8.43688473E+01  9.22234886E+00 -1.49226842E-01  7.25507290E+00
  8    8    8      O    8   --   9.79263118E+01  9.32908197E+00  1.41001011E+00  7.33320931E+00
  9    9    9      O    8   --   8.37550270E+01  9.26952945E+00 -2.53016244E-01  7.26176084E+00
  10   10   10     O    8   --   9.29125089E+01  9.18567941E+00  7.19620284E-01  7.19285802E+00
  11   11   3      O    8   --   8.10139936E+01  8.94471959E+00  9.72687503E-01  6.98869363E+00
  12   12   4      O    8   --   8.59364270E+01  9.30262327E+00  5.93487500E-02  7.31988888E+00
  13   13   1      O    8   --   7.86343024E+01  9.07035497E+00  4.95057951E-01  7.13231562E+00
  14   14   2      O    8   --   8.53240045E+01  9.29379047E+00  3.00981914E-01  7.31123112E+00
  15   15   6      O    8   --   7.93382737E+01  9.37033684E+00  6.00353203E-01  7.23729066E+00
  16   16   5      O    8   --   7.77419550E+01  9.19435673E+00  2.21280362E-01  7.24536455E+00
  17   17   9      O    8   --   8.37550270E+01  9.26952945E+00 -2.53016244E-01  7.26176084E+00
  18   18   10     O    8   --   9.29125089E+01  9.18567941E+00  7.19620284E-01  7.19285802E+00
  19   19   7      O    8   --   8.43688473E+01  9.22234886E+00 -1.49226842E-01  7.25507290E+00
  20   20   8      O    8   --   9.79263118E+01  9.32908197E+00  1.41001011E+00  7.33320931E+00
  21   21   11     Cr   24  --   4.92911309E+01  2.14484764E+01 -2.46507430E+00  1.19437199E+01
  22   22   12     Cr   24  --   4.83378800E+01  2.13208393E+01  1.36757965E+00  1.19048143E+01
  23   23   12     Cr   24  --   4.83378800E+01  2.13208393E+01  1.36757965E+00  1.19048143E+01
  24   24   11     Cr   24  --   4.92911309E+01  2.14484764E+01 -2.46507430E+00  1.19437199E+01
  25   25   13     In   49  --   7.80225461E+01  4.47055125E+01  5.50052193E-01  1.10407110E+01
  26   26   14     In   49  --   7.89296164E+01  4.46950907E+01 -4.65337463E-01  1.10470549E+01
  27   27   14     In   49  --   7.89296164E+01  4.46950907E+01 -4.65337463E-01  1.10470549E+01
  28   28   13     In   49  --   7.80225461E+01  4.47055125E+01  5.50052193E-01  1.10407110E+01
  29   29   15     Er   68  --   8.50034626E+01  6.79340799E+01 -1.35319342E+00  6.89695030E+00
  30   30   16     Er   68  --   8.60953549E+01  6.38158392E+01 -2.01112365E+00  6.88906790E+00
  31   31   16     Er   68  --   8.60953549E+01  6.38158392E+01 -2.01112365E+00  6.88906790E+00
  32   32   15     Er   68  --   8.50034626E+01  6.79340799E+01 -1.35319342E+00  6.89695030E+00
------------------------------------------------------------------------------------------------
  Sum                            2.54526328E+03  7.12205319E+02  3.63042929E-12  2.64000008E+02
```

critic2 took 2.3 s, reading the grids included, with 16 threads (Intel(R) Xeon(R) Processor).

Then they were found with those settings in the hybrid HSE06, with no U.

```
       N       E                     dE             d eps       ncg     rms          rms(c)
DAV:   1    -0.305049380677E+03   -0.30505E+03   -0.42872E+00  4384   0.276E+01    0.248E+00
DAV:   2    -0.305116009921E+03   -0.66629E-01   -0.59698E-01  4632   0.906E+00    0.179E+00
DAV:   3    -0.305125661539E+03   -0.96516E-02   -0.17222E-01  4580   0.519E+00    0.154E+00
DAV:   4    -0.305129957456E+03   -0.42959E-02   -0.68924E-02  4132   0.308E+00    0.120E+00
DAV:   5    -0.305131569454E+03   -0.16120E-02   -0.34467E-02  3736   0.170E+00    0.101E+00
DAV:   6    -0.305132019586E+03   -0.45013E-03   -0.17088E-02  3464   0.125E+00    0.810E-01
DAV:   7    -0.305131889539E+03    0.13005E-03   -0.10604E-02  3340   0.108E+00    0.664E-01
DAV:   8    -0.305131767668E+03    0.12187E-03   -0.73455E-03  3028   0.902E-01    0.525E-01
DAV:   9    -0.305131626320E+03    0.14135E-03   -0.44602E-03  2576   0.758E-01    0.415E-01
DAV:  10    -0.305131427832E+03    0.19849E-03   -0.17797E-03  1868   0.630E-01    0.321E-01
DAV:  11    -0.305131264447E+03    0.16338E-03   -0.10528E-03  1656   0.594E-01    0.248E-01
DAV:  12    -0.305131185861E+03    0.78586E-04   -0.94675E-04  1624   0.516E-01    0.190E-01
DAV:  13    -0.305131159723E+03    0.26138E-04   -0.72721E-04  1576   0.576E-01    0.144E-01
DAV:  14    -0.305131189123E+03   -0.29400E-04   -0.79443E-04  1588   0.493E-01
   1 F= -.30513119E+03 E0= -.30513119E+03  d E =-.110245E-65  mag=     8.0000
```

```
* Integrated atomic properties
# Integrable properties 1 to 4
# Id   cp   ncp   Name  Z   mult     Volume            Pop             Lap          electrons
  1    1    1      O    8   --   7.87987402E+01  9.09230254E+00  3.85849532E-01  7.15386255E+00
  2    2    2      O    8   --   8.54784844E+01  9.30694155E+00  3.02001220E-01  7.32430252E+00
  3    3    3      O    8   --   8.12657522E+01  8.96198730E+00  1.03984772E+00  7.00513846E+00
  4    4    4      O    8   --   8.60390561E+01  9.31289061E+00  7.54167952E-02  7.33012526E+00
  5    5    5      O    8   --   7.76924193E+01  9.19636288E+00  2.19466045E-01  7.24755215E+00
  6    6    6      O    8   --   7.94854372E+01  9.38276929E+00  5.98877952E-01  7.24900897E+00
  7    7    7      O    8   --   8.46265908E+01  9.23490826E+00 -1.55542146E-01  7.26698311E+00
  8    8    8      O    8   --   9.77851728E+01  9.33182161E+00  1.26824943E+00  7.33622086E+00
  9    9    9      O    8   --   8.38681951E+01  9.27592120E+00 -2.42849888E-01  7.26824560E+00
  10   10   10     O    8   --   9.30898759E+01  9.20008583E+00  6.53310574E-01  7.20660296E+00
  11   11   3      O    8   --   8.12660096E+01  8.96200624E+00  1.03985142E+00  7.00515605E+00
  12   12   4      O    8   --   8.60386086E+01  9.31288312E+00  7.49997346E-02  7.33011409E+00
  13   13   1      O    8   --   7.87987221E+01  9.09230479E+00  3.85967951E-01  7.15386524E+00
  14   14   2      O    8   --   8.54785402E+01  9.30694409E+00  3.02015570E-01  7.32430450E+00
  15   15   6      O    8   --   7.94849985E+01  9.38275561E+00  5.98897751E-01  7.24899201E+00
  16   16   5      O    8   --   7.76926145E+01  9.19635486E+00  2.19469457E-01  7.24754710E+00
  17   17   9      O    8   --   8.38680889E+01  9.27591211E+00 -2.42741289E-01  7.26823574E+00
  18   18   10     O    8   --   9.30898725E+01  9.20008217E+00  6.53320266E-01  7.20660078E+00
  19   19   7      O    8   --   8.46261522E+01  9.23489736E+00 -1.55545854E-01  7.26696979E+00
  20   20   8      O    8   --   9.77851553E+01  9.33181891E+00  1.26823370E+00  7.33621771E+00
  21   21   11     Cr   24  --   4.91995974E+01  2.14062246E+01 -2.44445455E+00  1.19011310E+01
  22   22   12     Cr   24  --   4.84806261E+01  2.13158240E+01  1.38832071E+00  1.18998996E+01
  23   23   12     Cr   24  --   4.84806522E+01  2.13158273E+01  1.38821346E+00  1.18999004E+01
  24   24   11     Cr   24  --   4.91995611E+01  2.14062275E+01 -2.44440461E+00  1.19011275E+01
  25   25   13     In   49  --   7.75795256E+01  4.46900241E+01  5.19778349E-01  1.10261703E+01
  26   26   14     In   49  --   7.84532971E+01  4.46801958E+01 -4.44207655E-01  1.10325449E+01
  27   27   14     In   49  --   7.84529130E+01  4.46801237E+01 -4.44202614E-01  1.10325340E+01
  28   28   13     In   49  --   7.75817352E+01  4.46904565E+01  5.20106061E-01  1.10262263E+01
  29   29   15     Er   68  --   8.48553981E+01  6.79167737E+01 -1.23210382E+00  6.88046379E+00
  30   30   16     Er   68  --   8.59330471E+01  6.37973823E+01 -1.93203267E+00  6.87174992E+00
  31   31   16     Er   68  --   8.59330447E+01  6.37973822E+01 -1.93203739E+00  6.87175073E+00
  32   32   15     Er   68  --   8.48554009E+01  6.79167728E+01 -1.23207121E+00  6.88046382E+00
------------------------------------------------------------------------------------------------
  Sum                            2.54526328E+03  7.12205165E+02 -1.50193191E-11  2.64000008E+02
```

The error bar is the root of the sum of the squares of the two changes in each element's mean. It covers the settings and the choice between these two functionals, and not the choice of how to divide space.

| Element | First run (e) | Lighter settings (e) | HSE06 (e) | ± |
| --- | --- | --- | --- | --- |
| Er | +2.106 | +2.107 | +2.124 | 0.017 |
| Cr | +2.079 | +2.076 | +2.099 | 0.024 |
| In | +1.954 | +1.956 | +1.971 | 0.015 |
| O | -1.228 | -1.228 | -1.239 | 0.011 |

Hirshfeld's rule divides space otherwise. It shares the density at each point among the atoms in proportion to their free, neutral densities, and usually gives smaller charges. Here it was applied to the smooth valence density of the first run.

```
* Integrated atomic properties
# Integrable properties 1 to 4
# Id   cp   ncp   Name  Z   mult     Volume            Pop             Lap          electrons
  1    1    1      O    8   --   5.19174538E+01  8.34498271E+00 -2.04108342E+00  6.34654543E+00
  2    2    2      O    8   --   5.15807851E+01  8.41679649E+00 -2.36944891E+00  6.38400155E+00
  3    3    3      O    8   --   5.40369547E+01  8.25214642E+00 -1.80486468E+00  6.29980157E+00
  4    4    4      O    8   --   5.15989204E+01  8.42053143E+00 -2.37143260E+00  6.38830964E+00
  5    5    5      O    8   --   4.98634643E+01  8.45064339E+00 -2.31093776E+00  6.36650807E+00
  6    6    6      O    8   --   5.05644525E+01  8.35441777E+00 -2.26658088E+00  6.36826050E+00
  7    7    7      O    8   --   5.23834620E+01  8.33025601E+00 -2.34301172E+00  6.34734678E+00
  8    8    8      O    8   --   5.68140341E+01  8.56589343E+00 -2.37478395E+00  6.41668626E+00
  9    9    9      O    8   --   5.20974507E+01  8.37073450E+00 -2.35708432E+00  6.35059735E+00
  10   10   10     O    8   --   5.55863186E+01  8.35930921E+00 -2.21524038E+00  6.34629705E+00
  11   11   3      O    8   --   5.40369547E+01  8.25214642E+00 -1.80486468E+00  6.29980157E+00
  12   12   4      O    8   --   5.15989204E+01  8.42053143E+00 -2.37143260E+00  6.38830964E+00
  13   13   1      O    8   --   5.19174538E+01  8.34498271E+00 -2.04108342E+00  6.34654543E+00
  14   14   2      O    8   --   5.15807851E+01  8.41679649E+00 -2.36944891E+00  6.38400155E+00
  15   15   6      O    8   --   5.05644525E+01  8.35441777E+00 -2.26658088E+00  6.36826050E+00
  16   16   5      O    8   --   4.98634643E+01  8.45064339E+00 -2.31093776E+00  6.36650807E+00
  17   17   9      O    8   --   5.20974507E+01  8.37073450E+00 -2.35708432E+00  6.35059735E+00
  18   18   10     O    8   --   5.55863186E+01  8.35930921E+00 -2.21524038E+00  6.34629705E+00
  19   19   7      O    8   --   5.23834620E+01  8.33025601E+00 -2.34301172E+00  6.34734678E+00
  20   20   8      O    8   --   5.68140341E+01  8.56589343E+00 -2.37478395E+00  6.41668626E+00
  21   21   11     Cr   24  --   9.72656687E+01  2.25825693E+01  3.51426123E+00  1.33398104E+01
  22   22   12     Cr   24  --   9.82546100E+01  2.22470490E+01  3.33669443E+00  1.32893036E+01
  23   23   12     Cr   24  --   9.82546100E+01  2.22470490E+01  3.33669443E+00  1.32893036E+01
  24   24   11     Cr   24  --   9.72656687E+01  2.25825693E+01  3.51426123E+00  1.33398104E+01
  25   25   13     In   49  --   1.26754568E+02  4.70342810E+01  3.59503039E+00  1.24470762E+01
  26   26   14     In   49  --   1.27705978E+02  4.66414838E+01  3.56781254E+00  1.24401400E+01
  27   27   14     In   49  --   1.27705978E+02  4.66414838E+01  3.56781254E+00  1.24401400E+01
  28   28   13     In   49  --   1.26754568E+02  4.70342810E+01  3.59503039E+00  1.24470762E+01
  29   29   15     Er   68  --   1.47977622E+02  6.25208094E+01  4.22726504E+00  8.44278946E+00
  30   30   16     Er   68  --   1.48229900E+02  6.49464598E+01  4.21340501E+00  8.42652553E+00
  31   31   16     Er   68  --   1.48229900E+02  6.49464598E+01  4.21340501E+00  8.42652553E+00
  32   32   15     Er   68  --   1.47977622E+02  6.25208094E+01  4.22726504E+00  8.44278946E+00
------------------------------------------------------------------------------------------------
  Sum                            2.54526328E+03  6.99676727E+02  1.20200738E-10  2.63999999E+02
```

critic2 took 13.2 s, reading the grids included, with 16 threads (AMD EPYC).

| Element | Valence | Mean N | Hirshfeld charge (e) | Bader charge (e) |
| --- | --- | --- | --- | --- |
| Er | 9 | 8.435 | +0.565 | +2.106 |
| Cr | 14 | 13.315 | +0.685 | +2.079 |
| In | 13 | 12.444 | +0.556 | +1.954 |
| O | 6 | 6.361 | -0.361 | -1.228 |

The nominal charges are oxidation states that were assumed with the composition, and not calculated, so they need not be this structure's. Against them the mean Bader charges are Er +2.11 for +3 (70%), Cr +2.08 for +6 (35%), In +1.95 for +1 (195%) and O -1.23 for -2 (61%).

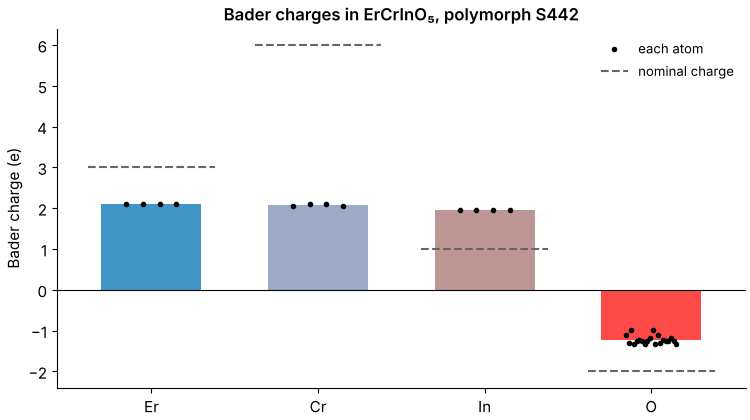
The Bader charge of each atom (dots) and each element's mean (bars), with the assumed nominal charges (dashed).

Neighbours are pairs with no third atom in the sphere that they span, and within 1.2 times either atom's nearest distance, with each distance scaled by the two covalent radii. A contact with under a fifth of the density of the densest one between the same elements is left out, as is one whose line dips twice. Along each pair's straight line the density of all electrons was interpolated, and its least value found. That lies close to the bond critical point of an unbent bond. It is low where closed shells touch, and higher where electrons are shared. Its place divides the distance into two radii.

| Pair | Distance (Å) | In the cell | Least density (e/Å³) | First radius (Å) | Second radius (Å) |
| --- | --- | --- | --- | --- | --- |
| Cr2–O3 | 1.699 | 2 | 1.312 | 0.87 | 0.83 |
| Cr2–O10 | 1.764 | 2 | 1.140 | 0.88 | 0.88 |
| Cr2–O1 | 1.805 | 2 | 1.016 | 0.90 | 0.90 |
| Cr1–O3 | 1.833 | 2 | 0.851 | 0.92 | 0.92 |
| Cr2–O6 | 1.877 | 2 | 0.842 | 0.94 | 0.94 |
| Cr1–O5 | 1.882 | 2 | 0.820 | 0.92 | 0.96 |
| Cr1–O1 | 1.953 | 2 | 0.644 | 0.96 | 1.00 |
| Cr1–O9 | 1.978 | 2 | 0.626 | 0.97 | 1.01 |
| Cr1–O8 | 2.006 | 2 | 0.584 | 0.96 | 1.04 |
| Cr2–O7 | 2.029 | 2 | 0.554 | 0.99 | 1.03 |
| Cr1–O1 | 2.085 | 2 | 0.450 | 1.00 | 1.08 |
| In2–O2 | 2.066 | 2 | 0.647 | 1.07 | 0.99 |
| In1–O4 | 2.072 | 2 | 0.637 | 1.08 | 0.99 |
| In1–O9 | 2.136 | 2 | 0.565 | 1.09 | 1.05 |
| In2–O7 | 2.159 | 2 | 0.535 | 1.10 | 1.06 |
| In2–O5 | 2.174 | 2 | 0.504 | 1.11 | 1.07 |
| In1–O5 | 2.178 | 2 | 0.498 | 1.11 | 1.07 |
| In1–O6 | 2.213 | 2 | 0.462 | 1.13 | 1.08 |
| In1–O7 | 2.220 | 2 | 0.463 | 1.13 | 1.09 |
| In2–O6 | 2.222 | 2 | 0.451 | 1.13 | 1.09 |
| In2–O7 | 2.223 | 2 | 0.464 | 1.13 | 1.09 |
| In1–O9 | 2.232 | 2 | 0.448 | 1.14 | 1.09 |
| In2–O9 | 2.246 | 2 | 0.437 | 1.15 | 1.10 |
| Er1–O4 | 2.183 | 2 | 0.557 | 1.16 | 1.03 |
| Er1–O2 | 2.217 | 2 | 0.520 | 1.18 | 1.04 |
| Er2–O2 | 2.225 | 2 | 0.511 | 1.18 | 1.05 |
| Er2–O2 | 2.232 | 2 | 0.496 | 1.18 | 1.05 |
| Er1–O4 | 2.239 | 2 | 0.493 | 1.19 | 1.05 |
| Er2–O4 | 2.242 | 2 | 0.490 | 1.19 | 1.05 |
| Er1–O8 | 2.280 | 2 | 0.448 | 1.21 | 1.07 |
| Er1–O6 | 2.289 | 2 | 0.441 | 1.19 | 1.10 |
| Er2–O5 | 2.297 | 2 | 0.434 | 1.19 | 1.10 |
| Er1–O10 | 2.328 | 2 | 0.379 | 1.23 | 1.09 |
| Er2–O8 | 2.349 | 2 | 0.382 | 1.22 | 1.13 |
| Er2–O8 | 2.397 | 2 | 0.345 | 1.25 | 1.15 |
| Er2–O10 | 2.407 | 2 | 0.314 | 1.25 | 1.16 |
| Er1–O10 | 2.534 | 2 | 0.241 | 1.32 | 1.22 |

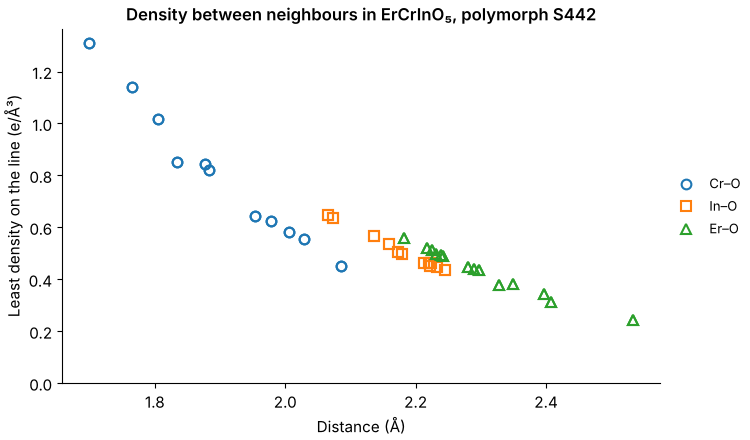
The least electron density on the straight line between each pair of neighbours, against their distance.

This is the density in e/Å³ along the densest contact of each pair of elements, against the share of the way from the first atom to the second.

| Share | Cr–O, 1.70 Å | In–O, 2.07 Å | Er–O, 2.18 Å |
| --- | --- | --- | --- |
| 0.15 | 22.2 | 30.1 | 65.1 |
| 0.20 | 14.3 | 19.6 | 18.9 |
| 0.25 | 10 | 11.2 | 7.96 |
| 0.30 | 6.09 | 5.52 | 4.25 |
| 0.35 | 3.52 | 2.65 | 2.34 |
| 0.40 | 2.14 | 1.36 | 1.3 |
| 0.45 | 1.51 | 0.827 | 0.787 |
| 0.50 | 1.31 | 0.656 | 0.582 |
| 0.55 | 1.41 | 0.683 | 0.572 |
| 0.60 | 1.75 | 0.863 | 0.714 |
| 0.65 | 2.33 | 1.23 | 1.04 |
| 0.70 | 3.18 | 1.85 | 1.61 |
| 0.75 | 4.36 | 2.83 | 2.57 |
| 0.80 | 5.8 | 4.28 | 4.07 |
| 0.85 | 7.8 | 6.14 | 6.07 |

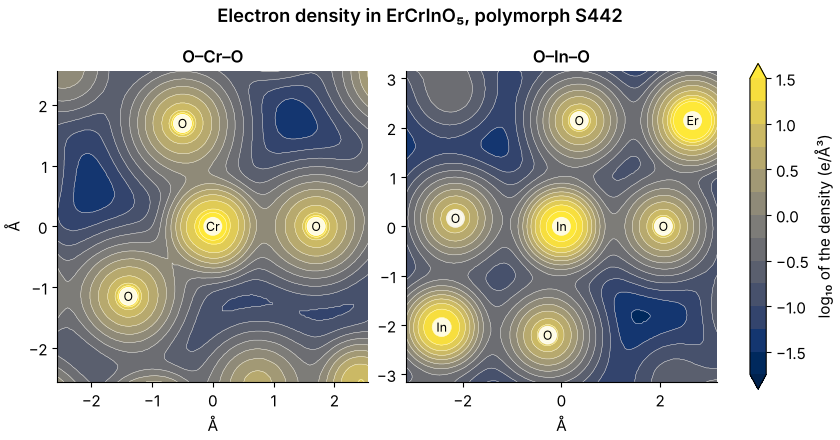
The density of all electrons in planes through O–Cr–O and O–In–O, with contours a quarter of a decade apart. Atoms within 0.35 Å of a plane are labelled.

The electron localisation function, ELF, is near 1 where electrons pair, 0.5 in a uniform gas, and near 0 between closed shells. It was found from the smooth valence orbitals, as the mean of the two spins', on a grid of 40×42×56 points, so it is only qualitative near a nucleus, and means nothing inside the cores. These are its values along the same lines.

| Share | Cr–O | In–O | Er–O |
| --- | --- | --- | --- |
| 0.25 | 0.70 | 0.05 | 0.16 |
| 0.30 | 0.64 | 0.11 | 0.24 |
| 0.35 | 0.51 | 0.18 | 0.26 |
| 0.40 | 0.34 | 0.19 | 0.22 |
| 0.45 | 0.23 | 0.17 | 0.18 |
| 0.50 | 0.28 | 0.18 | 0.21 |
| 0.55 | 0.45 | 0.33 | 0.34 |
| 0.60 | 0.66 | 0.56 | 0.57 |
| 0.65 | 0.80 | 0.76 | 0.76 |
| 0.70 | 0.82 | 0.83 | 0.84 |
| 0.75 | 0.78 | 0.81 | 0.85 |

| Pair | Mean ELF where the density is least |
| --- | --- |
| Cr–O | 0.21 |
| In–O | 0.17 |
| Er–O | 0.21 |

Its maxima above 0.6 that lie over 0.45 Å from every nucleus mark bonding pairs, lone pairs, or the closed outer shell of an anion or a cation. One this close to a heavy atom can lie inside its core. In a void with almost no density the function is unreliable. Those over 0.5 Å beyond the nearest atom's covalent radius aren't listed. This is the highest beside each site.

| Nearest site | ELF | Fractional position | Distance (Å) | Next nearest | Its distance (Å) |
| --- | --- | --- | --- | --- | --- |
| O10 | 0.87 | 0.025 0.833 0.089 | 0.61 | Er1 | 1.93 |
| O5 | 0.87 | 0.750 0.262 0.232 | 0.57 | Er2 | 1.74 |
| O6 | 0.86 | 0.775 0.762 0.214 | 0.65 | Er1 | 1.65 |
| O1 | 0.86 | 0.000 0.881 0.482 | 0.63 | Cr1 | 1.46 |
| O7 | 0.86 | 0.725 0.310 0.607 | 0.60 | Cr2 | 1.46 |
| O3 | 0.85 | 0.025 0.429 0.429 | 0.56 | Cr2 | 1.88 |
| O8 | 0.85 | 0.800 0.690 0.893 | 0.61 | Er1 | 2.00 |
| O9 | 0.85 | 0.275 0.190 0.375 | 0.61 | Cr1 | 1.39 |
| O2 | 0.85 | 0.475 0.524 0.089 | 0.62 | Er2 | 1.79 |
| O4 | 0.85 | 0.450 0.833 0.911 | 0.61 | Er2 | 1.79 |
| Cr2 | 0.78 | 0.100 0.690 0.375 | 0.49 | O3 | 1.68 |
| Cr1 | 0.77 | 0.900 0.833 0.679 | 0.50 | O8 | 1.76 |

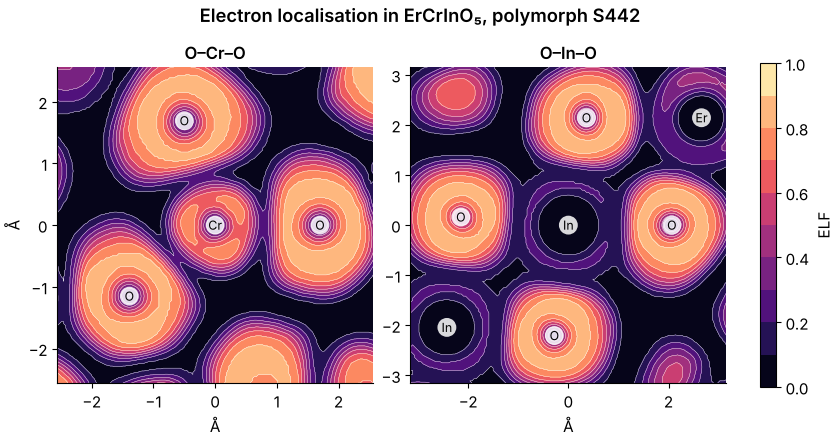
The electron localisation function of the valence electrons in planes through O–Cr–O and O–In–O. Atoms within 0.35 Å of a plane are labelled, and values inside their cores mean nothing. Any specks or ragged edges where the density is low are numerical noise.

VASP averages an electron's electrostatic energy in the smooth density over a small sphere round each nucleus. Between atoms of one element, a lower energy tends to bind the core electrons more tightly. It isn't a core level, which also feels exchange and correlation, and the true shape of the atom's own shells inside its sphere. So calculated core levels can split by more or less. These are VASP's values in eV, with the atoms in order of atomic number.

```
 average (electrostatic) potential at core
       1-119.1986       2-117.8443       3-119.7843       4-117.8420       5-118.2662
       6-118.2843       7-118.5664       8-117.8582       9-118.4987      10-119.1188
      11-119.7843      12-117.8420      13-119.1986      14-117.8443      15-118.2843
      16-118.2662      17-118.4987      18-119.1188      19-118.5664      20-117.8582
      21 -99.4117      22-100.2562      23-100.2562      24 -99.4117      25 -77.6354
      26 -77.7288      27 -77.7288      28 -77.6354      29 -35.3035      30 -35.4040
      31 -35.4040      32 -35.3035
```

| Site | Energy at the core (eV) | Below the element's mean (eV) | Madelung potential of the Bader charges (V) | Of the nominal charges (V) |
| --- | --- | --- | --- | --- |
| Er1 | -35.303 | -0.05 | -21.37 | -32.50 |
| Er2 | -35.404 | +0.05 | -21.38 | -32.15 |
| Cr1 | -99.412 | -0.42 | -24.84 | -54.01 |
| Cr2 | -100.256 | +0.42 | -25.67 | -56.24 |
| In1 | -77.635 | -0.05 | -21.06 | -23.05 |
| In2 | -77.729 | +0.05 | -20.86 | -23.63 |
| O1 | -119.199 | +0.67 | +13.66 | +41.68 |
| O2 | -117.844 | -0.68 | +15.07 | +15.79 |
| O3 | -119.784 | +1.26 | +12.65 | +40.01 |
| O4 | -117.842 | -0.68 | +15.21 | +16.10 |
| O5 | -118.266 | -0.26 | +14.81 | +23.61 |
| O6 | -118.284 | -0.24 | +14.76 | +23.27 |
| O7 | -118.566 | +0.04 | +14.70 | +17.19 |
| O8 | -117.858 | -0.67 | +15.10 | +28.84 |
| O9 | -118.499 | -0.03 | +14.74 | +18.42 |
| O10 | -119.119 | +0.59 | +14.83 | +31.64 |

The Madelung potentials are Ewald sums over point charges at the other nuclei. A higher one binds electrons more tightly, but it leaves out the atom's own charge and the shapes of its neighbours, so it need not follow small shifts. Their energy, E = ½ Σ qV, is -14.26 eV per atom with the Bader charges and -44.23 with the nominal ones.

## Powder patterns and thermal motion of polymorph S442

DFT here is VASP in r²SCAN+rVV10.

The phonons here are calculated in the learned interatomic potential that was used for the structure search.

A powder pattern is how a laboratory would recognise the phase. The lines' places follow from the cell by Bragg's law, λ = 2d sin θ, and their strengths from the structure factor F = Σ f·exp(−2π² g·U·g)·exp(2πi g·r), summed over the atoms. Here g is the reciprocal vector of length 1/d, r an atom's place, U its tensor of mean square displacements, and f its scattering strength. For X-rays f starts at the atomic number and falls with sin θ/λ, and for neutrons it's a fixed length, which doesn't grow with the atomic number. Both come from standard tables for neutral, natural atoms. The wavelength is set to λ = 1.5406 Å (copper Kα₁) throughout.

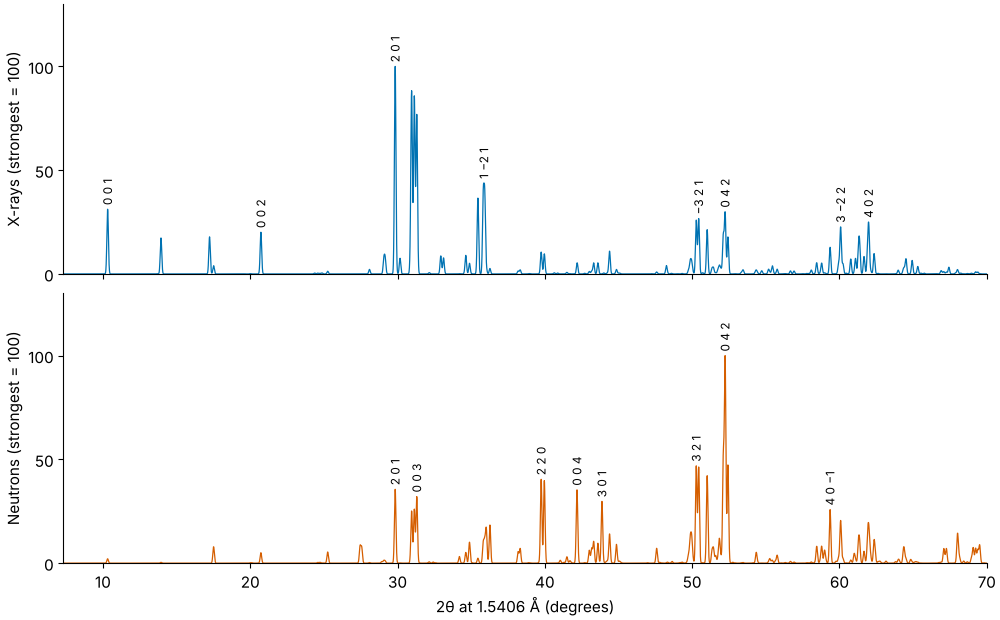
The calculated powder pattern of S442, for X-rays (top) and neutrons (bottom). Lines are given a full width of 0.12°, and some strong peaks are labelled, in the conventional cell of S442, by the reflection that adds the most at their top.

### Polymorph S442

DFT's static cell, in P-1, has a = 6.327, b = 6.968 and c = 9.222 Å, with α = 68.1°, β = 89.1° and γ = 89.7°. The thermal strain comes from the learned potential's phonons in twelve strained cells. To first order it is the elastic compliance times Σ E·γ/V, where E is a mode's energy with its zero-point part, γ its Grüneisen tensor and V the volume. At 300 K that gives 0.33%, 0.44% and 0.14% along a, b and c. The cell then has a = 6.348, b = 6.999 and c = 9.235 Å, with α = 68.1°, β = 89.1° and γ = 89.8°, which is 0.9% larger in volume. The fractional coordinates are left as DFT's.

#### Thermal motion

An atom of mass m has U = Σ E·e·e*/(m·ω²), averaged over the mesh's wave vectors and summed over the branches, where E is a mode's energy with its zero-point part and e the atom's part of its eigenvector. These come from the learned potential's harmonic phonons, on a mesh of 8×8×6. A finite mesh misses a little of the longest waves' motion. At 300 K the distinct sites have the following, in Å², with B = 8π²U for the mean.

| Element and Wyckoff letter | x | y | z | Least U | Middle | Greatest | Mean U | B |
| --- | --- | --- | --- | --- | --- | --- | --- | --- |
| O i | 0.9680 | 0.0978 | 0.5867 | 0.0037 | 0.0073 | 0.0078 | 0.0063 | 0.50 |
| O i | 0.5450 | 0.5659 | 0.1125 | 0.0038 | 0.0048 | 0.0056 | 0.0047 | 0.37 |
| O i | 0.0666 | 0.4541 | 0.3704 | 0.0035 | 0.0080 | 0.0797 | 0.0304 | 2.40 |
| O i | 0.4428 | 0.9270 | 0.8905 | 0.0039 | 0.0046 | 0.0060 | 0.0048 | 0.38 |
| O i | 0.7710 | 0.2295 | 0.2969 | 0.0036 | 0.0054 | 0.0055 | 0.0048 | 0.38 |
| O i | 0.2258 | 0.2754 | 0.7101 | 0.0038 | 0.0059 | 0.0065 | 0.0054 | 0.43 |
| O i | 0.6313 | 0.3195 | 0.6005 | 0.0043 | 0.0051 | 0.0057 | 0.0050 | 0.40 |
| O i | 0.1052 | 0.3102 | 0.1191 | 0.0045 | 0.0062 | 0.0082 | 0.0063 | 0.50 |
| O i | 0.3615 | 0.1677 | 0.4038 | 0.0037 | 0.0049 | 0.0059 | 0.0048 | 0.38 |
| O i | 0.8896 | 0.1727 | 0.8808 | 0.0045 | 0.0075 | 0.0112 | 0.0078 | 0.61 |
| Cr i | 0.0581 | 0.2014 | 0.3515 | 0.0029 | 0.0034 | 0.0048 | 0.0037 | 0.29 |
| Cr i | 0.9333 | 0.2858 | 0.6769 | 0.0025 | 0.0036 | 0.0041 | 0.0034 | 0.27 |
| In i | 0.4183 | 0.0495 | 0.6493 | 0.0030 | 0.0037 | 0.0063 | 0.0044 | 0.34 |
| In i | 0.5693 | 0.4463 | 0.3531 | 0.0030 | 0.0037 | 0.0059 | 0.0042 | 0.33 |
| Er i | 0.2663 | 0.1450 | 0.9756 | 0.0034 | 0.0038 | 0.0042 | 0.0038 | 0.30 |
| Er i | 0.7482 | 0.3652 | 0.0292 | 0.0034 | 0.0036 | 0.0042 | 0.0037 | 0.30 |

| T (K) | Mean U of O | Mean U of Cr | Mean U of In | Mean U of Er |
| --- | --- | --- | --- | --- |
| 0 | 0.0031 | 0.0013 | 0.0011 | 0.0008 |
| 100 | 0.0041 | 0.0017 | 0.0017 | 0.0015 |
| 200 | 0.0059 | 0.0026 | 0.0030 | 0.0026 |
| 300 | 0.0080 | 0.0036 | 0.0043 | 0.0038 |
| 400 | 0.0103 | 0.0046 | 0.0057 | 0.0050 |
| 600 | 0.0149 | 0.0067 | 0.0084 | 0.0074 |
| 900 | 0.0221 | 0.0100 | 0.0126 | 0.0111 |

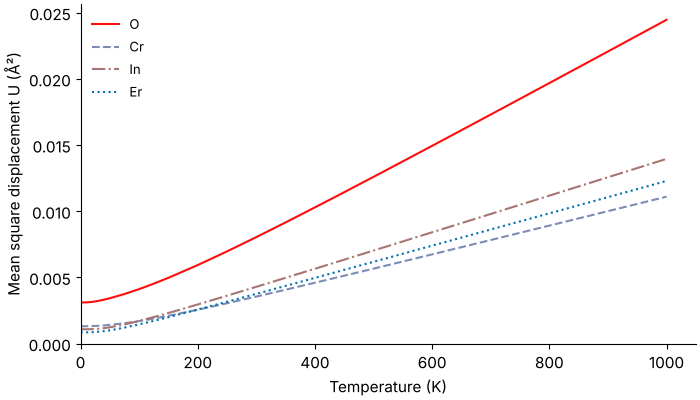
The harmonic mean square displacement along one direction in S442, averaged over directions and over each element's atoms. What remains at 0 K is zero-point motion.

#### The strongest X-ray line, worked through

For 2 0 1, d = 2.9918 Å, so 2θ = 29.84° and sin θ/λ = 0.1671 per Å. Each element's sum is over its atoms in the calculated cell of 32, and holds their phases and thermal factors.

| Element | f (electrons) | Sum, real part | Imaginary part |
| --- | --- | --- | --- |
| O | 6.18 | −0.231 | 0.000 |
| Cr | 19.41 | −3.856 | 0.000 |
| In | 41.58 | −3.938 | 0.000 |
| Er | 59.41 | −3.938 | 0.000 |

Adding f times each sum gives |F| = 474.0 electrons. The line's strength is |F|² times the number of equivalent reflections, 2, times the Lorentz and polarisation factor (1 + cos²2θ)/(sin²θ·cos θ) = 27.4. Neutrons have the same form without the factor 1 + cos²2θ.

#### Lines

From 2θ = 3.1° to 70°, 127 distinct reflections reach 1% of the strongest for X-rays or for neutrons. Reflections that overlap are listed apart.

| h k l | d (Å) | 2θ (°) | Equivalents | X-ray F (electrons) | X-ray strength (strongest = 100) | Neutron F (fm) | Neutron strength (strongest = 100) |
| --- | --- | --- | --- | --- | --- | --- | --- |
| 0 0 1 | 8.5651 | 10.32 | 2 | 88.6 | 31.2 | 5.3 | 2.1 |
| 1 0 0 | 6.3470 | 13.94 | 2 | 89.6 | 17.4 | 3.1 | 0.4 |
| 1 0 1 | 5.1400 | 17.24 | 2 | 113.0 | 17.9 | 0.3 | 0.0 |
| 1 0 −1 | 5.0599 | 17.51 | 2 | 54.1 | 4.0 | 17.5 | 8.1 |
| 0 0 2 | 4.2825 | 20.72 | 2 | 144.8 | 20.1 | 16.5 | 5.2 |
| 1 0 −2 | 3.5233 | 25.26 | 2 | 45.2 | 1.3 | 20.6 | 5.5 |
| 0 2 0 | 3.2459 | 27.46 | 2 | 2.4 | 0.0 | 27.1 | 8.1 |
| 0 2 2 | 3.2331 | 27.57 | 2 | 9.1 | 0.0 | 26.1 | 7.5 |
| 2 0 0 | 3.1735 | 28.10 | 2 | 65.7 | 2.2 | 5.3 | 0.3 |
| 1 2 1 | 3.0691 | 29.07 | 2 | 118.2 | 6.6 | 7.5 | 0.6 |
| −1 2 1 | 3.0600 | 29.16 | 2 | 122.6 | 7.0 | 10.0 | 1.0 |
| 2 0 1 | 2.9918 | 29.84 | 2 | 474.0 | 100.0 | 62.0 | 36.5 |
| 2 0 −1 | 2.9600 | 30.17 | 2 | 131.7 | 7.5 | 3.3 | 0.1 |
| 1 −2 0 | 2.8934 | 30.88 | 2 | 93.6 | 3.6 | 5.8 | 0.3 |
| 1 2 2 | 2.8920 | 30.90 | 2 | 93.4 | 3.6 | 4.7 | 0.2 |
| 1 2 0 | 2.8865 | 30.96 | 2 | 454.9 | 85.1 | 53.7 | 25.6 |
| −1 2 2 | 2.8700 | 31.14 | 2 | 458.4 | 85.3 | 55.0 | 26.5 |
| 0 0 3 | 2.8550 | 31.31 | 2 | 435.7 | 76.2 | 61.5 | 32.8 |
| 0 2 −1 | 2.7173 | 32.94 | 2 | 155.4 | 8.7 | 0.5 | 0.0 |
| 0 2 3 | 2.7024 | 33.12 | 2 | 147.6 | 7.7 | 0.5 | 0.0 |
| 1 0 3 | 2.6199 | 34.20 | 2 | 18.8 | 0.1 | 21.1 | 3.3 |
| 1 0 −3 | 2.5879 | 34.63 | 2 | 166.2 | 8.9 | 27.1 | 5.3 |
| 2 0 2 | 2.5700 | 34.88 | 2 | 124.2 | 4.9 | 38.1 | 10.3 |
| 2 0 −2 | 2.5299 | 35.45 | 2 | 345.4 | 36.6 | 18.9 | 2.5 |
| 1 −2 1 | 2.5050 | 35.82 | 2 | 347.1 | 36.1 | 37.8 | 9.6 |
| 1 2 3 | 2.4982 | 35.92 | 2 | 346.5 | 35.8 | 38.2 | 9.8 |
| 1 2 −1 | 2.4911 | 36.02 | 2 | 88.5 | 2.3 | 49.6 | 16.5 |
| −1 2 3 | 2.4747 | 36.27 | 2 | 95.1 | 2.6 | 53.5 | 18.9 |
| 2 2 1 | 2.3549 | 38.19 | 2 | 73.2 | 1.4 | 30.4 | 5.6 |
| −2 2 1 | 2.3467 | 38.32 | 2 | 86.9 | 2.0 | 34.7 | 7.2 |
| 2 2 0 | 2.2658 | 39.75 | 2 | 210.2 | 10.5 | 86.1 | 41.5 |
| −2 2 2 | 2.2542 | 39.96 | 2 | 202.9 | 9.7 | 85.9 | 40.9 |
| 2 1 −2 | 2.1972 | 41.05 | 2 | 10.6 | 0.0 | 16.4 | 1.4 |
| 1 3 1 | 2.1744 | 41.50 | 2 | 55.9 | 0.7 | 24.6 | 3.1 |
| 0 3 0 | 2.1640 | 41.71 | 2 | 21.7 | 0.1 | 14.3 | 1.0 |
| 0 0 4 | 2.1413 | 42.17 | 2 | 50.6 | 0.5 | 63.4 | 20.3 |
| 2 0 3 | 2.1400 | 42.19 | 2 | 153.2 | 4.9 | 58.4 | 17.2 |
| 1 −2 2 | 2.1010 | 43.02 | 2 | 77.5 | 1.2 | 36.1 | 6.3 |
| 1 2 4 | 2.0935 | 43.18 | 2 | 80.1 | 1.3 | 38.7 | 7.2 |
| 1 2 −2 | 2.0873 | 43.31 | 2 | 164.4 | 5.3 | 47.0 | 10.6 |
| −1 2 4 | 2.0743 | 43.60 | 2 | 165.8 | 5.3 | 45.3 | 9.7 |
| 3 0 1 | 2.0618 | 43.88 | 2 | 6.5 | 0.0 | 80.7 | 30.6 |
| 1 0 4 | 2.0391 | 44.39 | 2 | 242.7 | 11.0 | 55.9 | 14.4 |
| 1 0 −4 | 2.0189 | 44.86 | 2 | 108.3 | 2.1 | 45.3 | 9.3 |
| 3 0 2 | 1.9093 | 47.59 | 2 | 77.4 | 1.0 | 42.5 | 7.4 |
| 3 0 −2 | 1.8846 | 48.25 | 2 | 160.7 | 4.0 | 3.2 | 0.0 |
| 0 2 −3 | 1.8311 | 49.76 | 2 | 110.5 | 1.8 | 31.9 | 3.9 |
| 2 −2 2 | 1.8272 | 49.87 | 2 | 197.6 | 5.6 | 53.9 | 11.0 |
| 2 2 4 | 1.8242 | 49.96 | 2 | 188.4 | 5.1 | 54.2 | 11.1 |
| 0 2 5 | 1.8219 | 50.02 | 2 | 98.2 | 1.4 | 28.5 | 3.0 |
| 3 2 1 | 1.8133 | 50.28 | 2 | 428.8 | 25.8 | 113.5 | 48.0 |
| −3 2 1 | 1.8077 | 50.44 | 2 | 432.7 | 26.1 | 112.9 | 47.2 |
| 2 0 4 | 1.7887 | 51.02 | 2 | 395.6 | 21.2 | 108.6 | 42.8 |
| 3 2 2 | 1.7780 | 51.35 | 2 | 138.4 | 2.6 | 40.0 | 5.7 |
| 3 −2 0 | 1.7748 | 51.45 | 2 | 144.8 | 2.8 | 43.2 | 6.7 |
| 3 2 0 | 1.7700 | 51.60 | 2 | 61.2 | 0.5 | 32.2 | 3.7 |
| 1 −2 3 | 1.7651 | 51.75 | 2 | 123.5 | 2.0 | 24.3 | 2.1 |
| −3 2 2 | 1.7627 | 51.82 | 2 | 69.3 | 0.6 | 36.0 | 4.6 |
| 2 0 −4 | 1.7616 | 51.86 | 2 | 158.1 | 3.3 | 46.8 | 7.7 |
| 1 2 5 | 1.7586 | 51.96 | 2 | 125.3 | 2.0 | 25.8 | 2.3 |
| −1 1 5 | 1.7541 | 52.10 | 2 | 50.0 | 0.3 | 20.8 | 1.5 |
| 1 2 −3 | 1.7536 | 52.11 | 2 | 370.1 | 17.7 | 118.1 | 48.9 |
| 0 4 2 | 1.7497 | 52.24 | 2 | 474.8 | 29.0 | 169.2 | 100.0 |
| −1 2 5 | 1.7439 | 52.43 | 2 | 373.6 | 17.8 | 118.2 | 48.5 |
| 0 0 5 | 1.7130 | 53.45 | 2 | 100.8 | 1.2 | 8.5 | 0.2 |
| 3 0 −3 | 1.6866 | 54.35 | 2 | 101.1 | 1.2 | 40.1 | 5.3 |
| 3 2 −1 | 1.6632 | 55.18 | 2 | 136.9 | 2.1 | 12.6 | 0.5 |
| 1 0 5 | 1.6607 | 55.27 | 2 | 78.3 | 0.7 | 25.9 | 2.1 |
| −1 4 1 | 1.6567 | 55.42 | 2 | 99.8 | 1.1 | 3.7 | 0.0 |
| −3 2 3 | 1.6554 | 55.46 | 2 | 140.2 | 2.2 | 10.2 | 0.3 |
| 1 0 −5 | 1.6470 | 55.77 | 2 | 141.9 | 2.2 | 35.4 | 3.9 |
| 0 4 0 | 1.6230 | 56.67 | 2 | 116.1 | 1.4 | 16.9 | 0.9 |
| 0 4 4 | 1.6166 | 56.91 | 2 | 115.4 | 1.4 | 13.3 | 0.5 |
| 4 0 0 | 1.5867 | 58.09 | 2 | 136.9 | 1.9 | 14.2 | 0.6 |
| 2 2 −3 | 1.5777 | 58.45 | 2 | 232.4 | 5.4 | 52.3 | 8.0 |
| 1 4 0 | 1.5713 | 58.71 | 2 | 39.4 | 0.2 | 19.5 | 1.1 |
| −2 2 5 | 1.5694 | 58.79 | 2 | 228.9 | 5.2 | 52.6 | 8.0 |
| 4 0 1 | 1.5648 | 58.98 | 2 | 35.1 | 0.1 | 40.7 | 4.8 |
| 3 3 2 | 1.5646 | 58.99 | 2 | 64.0 | 0.4 | 19.5 | 1.1 |
| −1 4 4 | 1.5630 | 59.05 | 2 | 24.1 | 0.1 | 22.1 | 1.4 |
| 4 0 −1 | 1.5556 | 59.36 | 2 | 364.9 | 12.8 | 96.2 | 26.4 |
| 0 2 −4 | 1.5420 | 59.94 | 2 | 225.9 | 4.8 | 28.9 | 2.3 |
| 3 −2 2 | 1.5391 | 60.06 | 2 | 354.4 | 11.8 | 63.1 | 11.2 |
| 3 2 4 | 1.5385 | 60.09 | 2 | 351.0 | 11.5 | 61.4 | 10.6 |
| 0 2 6 | 1.5352 | 60.23 | 2 | 219.6 | 4.5 | 28.4 | 2.3 |
| 3 2 −2 | 1.5230 | 60.77 | 2 | 281.2 | 7.2 | 23.7 | 1.5 |
| 2 0 5 | 1.5179 | 60.99 | 2 | 8.2 | 0.0 | 28.0 | 2.1 |
| 3 0 4 | 1.5175 | 61.01 | 2 | 62.2 | 0.4 | 25.2 | 1.7 |
| −3 2 4 | 1.5157 | 61.09 | 2 | 285.6 | 7.4 | 22.1 | 1.3 |
| 2 4 3 | 1.5113 | 61.29 | 2 | 359.3 | 11.6 | 59.4 | 9.6 |
| 2 4 1 | 1.5097 | 61.36 | 2 | 107.7 | 1.0 | 3.9 | 0.0 |
| −2 4 1 | 1.5095 | 61.37 | 2 | 362.6 | 11.7 | 57.4 | 9.0 |
| 1 −2 4 | 1.5030 | 61.66 | 2 | 286.0 | 7.2 | 46.7 | 5.9 |
| −2 4 3 | 1.5028 | 61.67 | 2 | 115.0 | 1.2 | 2.6 | 0.0 |
| 1 2 6 | 1.4977 | 61.90 | 2 | 288.3 | 7.3 | 47.1 | 5.9 |
| 2 0 −5 | 1.4972 | 61.93 | 2 | 255.3 | 5.7 | 53.1 | 7.6 |
| 4 0 2 | 1.4959 | 61.99 | 2 | 336.9 | 9.9 | 36.2 | 3.5 |
| 0 4 −1 | 1.4956 | 62.00 | 2 | 331.4 | 9.6 | 59.9 | 9.6 |
| 1 2 −4 | 1.4939 | 62.08 | 2 | 56.1 | 0.3 | 38.0 | 3.8 |
| 3 0 −4 | 1.4928 | 62.13 | 2 | 111.2 | 1.1 | 20.9 | 1.2 |
| 0 4 5 | 1.4881 | 62.35 | 2 | 335.0 | 9.7 | 59.9 | 9.5 |
| −1 2 6 | 1.4866 | 62.42 | 2 | 50.9 | 0.2 | 36.3 | 3.5 |
| 1 4 −1 | 1.4539 | 63.98 | 2 | 149.8 | 1.8 | 23.3 | 1.4 |
| 1 4 5 | 1.4526 | 64.05 | 2 | 10.9 | 0.0 | 20.5 | 1.1 |
| 2 −4 0 | 1.4467 | 64.34 | 2 | 99.7 | 0.8 | 37.2 | 3.5 |
| 2 4 4 | 1.4460 | 64.38 | 2 | 95.8 | 0.7 | 36.4 | 3.3 |
| −1 4 5 | 1.4451 | 64.42 | 2 | 136.5 | 1.5 | 27.4 | 1.9 |
| 2 4 0 | 1.4432 | 64.52 | 2 | 277.1 | 6.1 | 18.6 | 0.9 |
| 1 3 −3 | 1.4370 | 64.83 | 2 | 24.5 | 0.0 | 26.6 | 1.8 |
| −2 4 4 | 1.4350 | 64.93 | 2 | 287.3 | 6.5 | 14.6 | 0.5 |
| 0 0 6 | 1.4275 | 65.31 | 2 | 207.6 | 3.4 | 3.2 | 0.0 |
| 1 0 6 | 1.3976 | 66.89 | 2 | 126.9 | 1.2 | 12.6 | 0.4 |
| 2 −2 4 | 1.3942 | 67.08 | 2 | 119.2 | 1.0 | 52.6 | 6.6 |
| 3 −2 3 | 1.3930 | 67.14 | 2 | 34.4 | 0.1 | 23.5 | 1.3 |
| 3 2 5 | 1.3915 | 67.23 | 2 | 33.6 | 0.1 | 22.0 | 1.2 |
| 2 2 6 | 1.3908 | 67.26 | 2 | 108.6 | 0.9 | 51.0 | 6.2 |
| 1 0 −6 | 1.3879 | 67.43 | 2 | 211.0 | 3.2 | 4.6 | 0.1 |
| 4 0 −3 | 1.3774 | 68.01 | 2 | 167.0 | 2.0 | 74.9 | 13.1 |
| 3 2 −3 | 1.3763 | 68.07 | 2 | 41.2 | 0.1 | 23.4 | 1.3 |
| 4 2 3 | 1.3762 | 68.08 | 2 | 23.6 | 0.0 | 27.7 | 1.8 |
| 4 −2 1 | 1.3749 | 68.15 | 2 | 20.2 | 0.0 | 27.1 | 1.7 |
| −3 2 5 | 1.3699 | 68.43 | 2 | 34.4 | 0.1 | 21.3 | 1.1 |
| −1 5 3 | 1.3606 | 68.96 | 2 | 32.3 | 0.1 | 21.2 | 1.0 |
| 0 4 −2 | 1.3587 | 69.08 | 2 | 26.1 | 0.0 | 56.9 | 7.4 |
| 2 −4 1 | 1.3558 | 69.24 | 2 | 121.6 | 1.0 | 56.6 | 7.3 |
| 2 4 5 | 1.3534 | 69.39 | 2 | 116.6 | 0.9 | 53.0 | 6.4 |
| 0 4 6 | 1.3512 | 69.51 | 2 | 24.3 | 0.0 | 62.1 | 8.8 |

### Limits

As a test, six supercells were drawn from the harmonic phonons' own distribution of displacements, with zero-point motion. This is the rms force that the harmonic constants miss in them, as a share of the whole, at the first of 100, 300 and 600 K where it passes 40%. The test's supercell is smaller than the phonons', and has harmonic constants of its own. A large share need not shift an element's mean frequency much.

| T (K) | All atoms of S442 | O | Cr | In | Er |
| --- | --- | --- | --- | --- | --- |
| 300 | 32% | 30% | 42% | 28% | 24% |
| 600 | 44% | 43% | 54% | 34% | 36% |

Texture, absorption, anomalous scattering and diffuse scattering are left out. The neutron pattern is the nuclei's alone, with no magnetic lines. Neutrons are strongly absorbed by natural In, and that absorption is left out. In S442 44% of the rms force at 600 K isn't harmonic, so its values at that temperature and above are rough. For Cr in S442 42% of the rms force isn't harmonic at 300 K, so that element's motion is rough from there. No separate long-range electric term is added to the phonons, so the splitting of longitudinal from transverse optical modes is missing at Γ and rough near it.

The expansion behind the warm cell proved to hang on the size of the strains used to find it, so that cell and its lines' angles are rough.

## Local structure and the atoms' vibrations of polymorph S442

The phonons here are calculated in the learned interatomic potential that was used for the structure search.

Total scattering and X-ray absorption fine structure see distances between atoms, blurred by vibration. Neighbours tend to move together, so the blur is less than their separate motions would give. For two atoms joined by the unit vector d, the mean square relative displacement is σ² = d·U₁·d + d·U₂·d − 2⟨(d·u₁)(d·u₂)⟩, where U is an atom's own mean square displacement and the last term is summed over all the phonons with their phases.

### Polymorph S442

The phonons are the learned potential's, from a supercell of 3200 atoms and a mesh of 8×8×6 wave vectors. Distances are those of its static structure, with no thermal expansion.

#### Near contacts

Each row is a set of contacts that symmetry makes equal, in the first shell of its two elements. Two elements are listed if their shortest distance is within 1.25 times the larger of their nearest-neighbour distances. A shell ends at the widest gap in their distances that begins within 1.35 times the shortest. σ² is in Å². The last column is the share of the two atoms' separate motion at 300 K that their moving together removes.

| Pair | Length (Å) | In the primitive cell | σ² at 20 K | σ² at 100 K | σ² at 200 K | σ² at 300 K | σ² at 450 K | σ² at 600 K | Correlation |
| --- | --- | --- | --- | --- | --- | --- | --- | --- | --- |
| Cr–O | 1.652 | 2 | 0.0018 | 0.0018 | 0.0019 | 0.0020 | 0.0023 | 0.0027 | 68% |
| Cr–O | 1.774 | 2 | 0.0024 | 0.0024 | 0.0027 | 0.0030 | 0.0038 | 0.0047 | 52% |
| Cr–O | 1.774 | 2 | 0.0020 | 0.0021 | 0.0022 | 0.0023 | 0.0028 | 0.0033 | 73% |
| Cr–O | 1.880 | 2 | 0.0027 | 0.0028 | 0.0031 | 0.0036 | 0.0047 | 0.0058 | 54% |
| Cr–O | 1.906 | 2 | 0.0024 | 0.0024 | 0.0025 | 0.0028 | 0.0034 | 0.0042 | 57% |
| Cr–O | 1.924 | 2 | 0.0032 | 0.0037 | 0.0048 | 0.0062 | 0.0085 | 0.0110 | 43% |
| Cr–O | 1.984 | 2 | 0.0032 | 0.0034 | 0.0041 | 0.0050 | 0.0067 | 0.0086 | 43% |
| Cr–O | 1.985 | 2 | 0.0027 | 0.0027 | 0.0030 | 0.0034 | 0.0043 | 0.0054 | 49% |
| Cr–O | 2.026 | 2 | 0.0035 | 0.0036 | 0.0043 | 0.0053 | 0.0071 | 0.0090 | 46% |
| Cr–O | 2.048 | 2 | 0.0035 | 0.0038 | 0.0046 | 0.0057 | 0.0078 | 0.0099 | 31% |
| Cr–O | 2.087 | 2 | 0.0041 | 0.0043 | 0.0054 | 0.0069 | 0.0095 | 0.0122 | 40% |
| In–O | 2.068 | 2 | 0.0022 | 0.0023 | 0.0025 | 0.0029 | 0.0036 | 0.0045 | 59% |
| In–O | 2.070 | 2 | 0.0023 | 0.0023 | 0.0025 | 0.0029 | 0.0037 | 0.0046 | 59% |
| In–O | 2.123 | 2 | 0.0026 | 0.0027 | 0.0030 | 0.0036 | 0.0046 | 0.0058 | 56% |
| In–O | 2.157 | 2 | 0.0030 | 0.0030 | 0.0035 | 0.0043 | 0.0057 | 0.0073 | 50% |
| In–O | 2.162 | 2 | 0.0028 | 0.0030 | 0.0035 | 0.0043 | 0.0057 | 0.0072 | 52% |
| In–O | 2.180 | 2 | 0.0030 | 0.0031 | 0.0037 | 0.0046 | 0.0062 | 0.0078 | 50% |
| In–O | 2.222 | 2 | 0.0032 | 0.0034 | 0.0042 | 0.0054 | 0.0074 | 0.0095 | 42% |
| In–O | 2.226 | 2 | 0.0033 | 0.0035 | 0.0043 | 0.0055 | 0.0076 | 0.0097 | 39% |
| In–O | 2.228 | 2 | 0.0033 | 0.0036 | 0.0045 | 0.0058 | 0.0080 | 0.0103 | 43% |
| In–O | 2.230 | 2 | 0.0033 | 0.0036 | 0.0045 | 0.0058 | 0.0080 | 0.0103 | 42% |
| In–O | 2.238 | 2 | 0.0034 | 0.0036 | 0.0046 | 0.0058 | 0.0080 | 0.0103 | 41% |
| In–O | 2.239 | 2 | 0.0034 | 0.0038 | 0.0049 | 0.0064 | 0.0089 | 0.0115 | 37% |
| Er–O | 2.199 | 2 | 0.0026 | 0.0028 | 0.0033 | 0.0040 | 0.0053 | 0.0068 | 54% |
| Er–O | 2.228 | 2 | 0.0029 | 0.0030 | 0.0035 | 0.0043 | 0.0058 | 0.0073 | 50% |
| Er–O | 2.238 | 2 | 0.0027 | 0.0029 | 0.0035 | 0.0043 | 0.0058 | 0.0074 | 46% |
| Er–O | 2.244 | 2 | 0.0030 | 0.0032 | 0.0038 | 0.0047 | 0.0064 | 0.0082 | 47% |
| Er–O | 2.245 | 2 | 0.0029 | 0.0030 | 0.0036 | 0.0044 | 0.0059 | 0.0075 | 49% |
| Er–O | 2.260 | 2 | 0.0031 | 0.0032 | 0.0038 | 0.0048 | 0.0064 | 0.0082 | 45% |
| Er–O | 2.266 | 2 | 0.0031 | 0.0033 | 0.0042 | 0.0053 | 0.0073 | 0.0094 | 47% |
| Er–O | 2.292 | 2 | 0.0032 | 0.0033 | 0.0040 | 0.0050 | 0.0069 | 0.0088 | 51% |
| Er–O | 2.295 | 2 | 0.0031 | 0.0033 | 0.0039 | 0.0050 | 0.0067 | 0.0086 | 48% |
| Er–O | 2.330 | 2 | 0.0032 | 0.0038 | 0.0051 | 0.0067 | 0.0094 | 0.0123 | 37% |
| Er–O | 2.350 | 2 | 0.0037 | 0.0040 | 0.0053 | 0.0069 | 0.0096 | 0.0125 | 32% |
| Er–O | 2.384 | 2 | 0.0038 | 0.0042 | 0.0055 | 0.0072 | 0.0101 | 0.0131 | 26% |
| Er–O | 2.424 | 2 | 0.0040 | 0.0045 | 0.0063 | 0.0084 | 0.0119 | 0.0155 | 29% |
| Er–O | 2.524 | 2 | 0.0047 | 0.0056 | 0.0081 | 0.0111 | 0.0159 | 0.0208 | 11% |

Where a shell is narrow, a measurement sees its thermal σ² and the static variance of its lengths added together. By kind, and split at any gap of over 0.2 Å, these are:

| Pair | Contacts in the primitive cell | Mean length (Å) | Static variance (Å²) | Thermal σ² at 20 K (Å²) | At 300 K | Range of lengths (Å) | Range of σ² at 300 K |
| --- | --- | --- | --- | --- | --- | --- | --- |
| Cr–O | 22 | 1.913 | 0.0163 | 0.0029 | 0.0042 | 1.652 to 2.087 | 0.0020 to 0.0069 |
| In–O | 24 | 2.179 | 0.0037 | 0.0030 | 0.0048 | 2.068 to 2.239 | 0.0029 to 0.0064 |
| Er–O | 28 | 2.306 | 0.0074 | 0.0033 | 0.0059 | 2.199 to 2.524 | 0.0040 to 0.0111 |

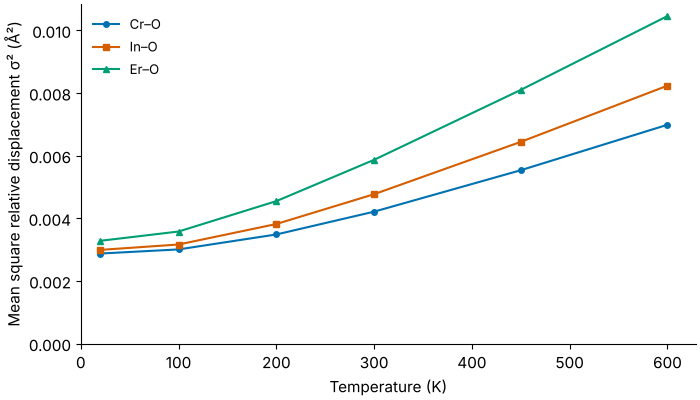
The mean σ² of each kind of near contact in S442. A stiff bond has a small value that rises slowly.

#### Pair distribution

Every pair within 13.5 Å adds a Gaussian of variance σ² at its distance. With ρᵢⱼ(r) the pairs of two elements per Å and per atom, each counted from both of its atoms, ρ the atoms per Å³ and w an element's weight, G(r) = Σ wᵢ·wⱼ·ρᵢⱼ(r)/(⟨w⟩²·r) − 4πr·ρ. Here ρ = 1/11.878. For X-rays w is taken as the atomic number, and for neutrons it is the natural element's scattering length in pymatgen's table. At 300 K, in 1/Å²:

| r (Å) | X-rays | neutrons |
| --- | --- | --- |
| 1.20 | −1.27 | −1.27 |
| 1.30 | −1.38 | −1.38 |
| 1.40 | −1.48 | −1.48 |
| 1.50 | −1.59 | −1.59 |
| 1.60 | −1.56 | −1.45 |
| 1.70 | −1.50 | −1.26 |
| 1.80 | −1.40 | −1.00 |
| 1.90 | −1.34 | −0.80 |
| 2.00 | −1.00 | −0.43 |
| 2.10 | 0.18 | 0.59 |
| 2.20 | 2.37 | 3.37 |
| 2.30 | 1.54 | 2.69 |
| 2.40 | −1.02 | −0.26 |
| 2.50 | −1.91 | −0.43 |
| 2.60 | −2.22 | 0.29 |
| 2.70 | −2.34 | 0.92 |
| 2.80 | −2.49 | 0.29 |
| 2.90 | −2.62 | −0.45 |
| 3.00 | −2.72 | −0.92 |
| 3.10 | −2.21 | −1.37 |
| 3.20 | −0.43 | −0.53 |
| 3.30 | 0.13 | −0.21 |
| 3.40 | 7.05 | 0.31 |
| 3.50 | 8.47 | 0.12 |
| 3.60 | 7.49 | −0.08 |
| 3.70 | 4.32 | −0.71 |
| 3.80 | 2.12 | −0.60 |
| 3.90 | 1.33 | 0.71 |
| 4.00 | −0.10 | 1.97 |
| 4.10 | −0.20 | 2.63 |
| 4.20 | −0.93 | 1.52 |
| 4.30 | −2.08 | 0.02 |
| 4.40 | −2.38 | 0.04 |
| 4.50 | −2.50 | 0.31 |
| 4.60 | −2.76 | −0.28 |
| 4.70 | −2.56 | −1.38 |
| 4.80 | −2.31 | −2.54 |
| 4.90 | −1.72 | −2.51 |
| 5.00 | −1.50 | −2.23 |
| 5.10 | −1.39 | −1.61 |
| 5.20 | −0.20 | 0.31 |
| 5.30 | 0.30 | 1.88 |
| 5.40 | −0.52 | 2.38 |
| 5.50 | −2.21 | 1.43 |
| 5.60 | −2.43 | 0.81 |
| 5.70 | −2.18 | 0.76 |
| 5.80 | −2.10 | −0.20 |
| 5.90 | −0.67 | −1.08 |
| 6.00 | 2.31 | −1.18 |
| 6.10 | 6.75 | −0.36 |
| 6.20 | 8.01 | 1.04 |
| 6.30 | 7.17 | 2.44 |
| 6.40 | 3.80 | 1.44 |
| 6.50 | −1.06 | −0.84 |
| 6.60 | −1.77 | −2.01 |
| 6.70 | −2.58 | −2.27 |
| 6.80 | −3.16 | −1.37 |
| 6.90 | −1.77 | −0.41 |
| 7.00 | −0.14 | −0.47 |
| 7.10 | −0.04 | −0.33 |
| 7.20 | 0.96 | 1.37 |
| 7.30 | 1.00 | 2.91 |
| 7.40 | −0.67 | 2.22 |
| 7.50 | −2.47 | 0.61 |
| 7.60 | −2.33 | 0.30 |
| 7.70 | −0.48 | 0.32 |
| 7.80 | 1.31 | −0.10 |
| 7.90 | 3.71 | −0.43 |
| 8.00 | 4.34 | 0.04 |

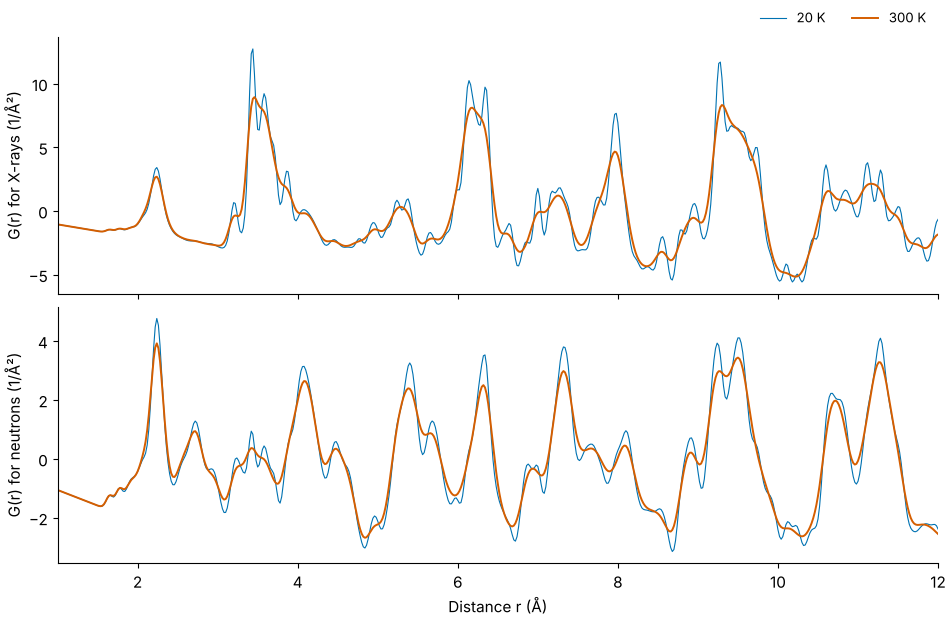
The reduced pair distribution function of S442 at 20 and 300 K, weighted for X-rays and for neutrons. The peaks' widths come from harmonic vibration alone, with no instrument's blur.

#### Kinetic energies and isotopes

An atom's kinetic energy K is half of its share of every mode's energy, and its mean force constant is its mass times its mean square angular frequency. K exceeds the classical 3kT/2 by an amount that, when hot, goes as the force constant over the mass, so among one element's sites the stiffest draws the heavy isotopes most. Modes too soft to count elsewhere are given their classical energy here. For a nominal isotope one unit heavier than the element's mean mass m, whether or not it has one, ln β = (K/kT − 3/2)/(m + 1), to first order in the mass. For the first site below at 300 K that is (52.425/25.852 − 1.5)/(16.00 + 1) = 31.05×10⁻³. Between two phases at equilibrium the difference of their 1000 ln β is the vibrational part of the fractionation, per thousand. In the heaviest elements the nucleus's size matters more.

| Element | Atoms | Nearest neighbour (Å) | K at 20 K (meV) | K at 300 K | K at 600 K | Force constant (N/m) | 1000 ln β at 300 K | At 600 K |
| --- | --- | --- | --- | --- | --- | --- | --- | --- |
| O | 2 | 1.774 | 39.171 | 52.425 | 84.914 | 192 | 31.05 | 8.37 |
| O | 2 | 2.068 | 43.367 | 54.501 | 86.012 | 220 | 35.78 | 9.62 |
| O | 2 | 1.652 | 35.968 | 52.653 | 85.319 | 206 | 31.57 | 8.83 |
| O | 2 | 2.070 | 43.426 | 54.538 | 86.031 | 221 | 35.86 | 9.64 |
| O | 2 | 1.906 | 43.959 | 55.039 | 86.338 | 229 | 37.00 | 9.99 |
| O | 2 | 1.880 | 42.059 | 53.963 | 85.734 | 213 | 34.55 | 9.31 |
| O | 2 | 2.048 | 40.020 | 52.281 | 84.730 | 186 | 30.73 | 8.16 |
| O | 2 | 2.026 | 35.757 | 49.795 | 83.363 | 150 | 25.07 | 6.61 |
| O | 2 | 1.985 | 41.650 | 53.335 | 85.336 | 202 | 33.13 | 8.85 |
| O | 2 | 1.774 | 38.557 | 52.566 | 85.077 | 197 | 31.37 | 8.56 |
| Cr | 2 | 1.906 | 26.951 | 45.647 | 81.149 | 301 | 5.01 | 1.31 |
| Cr | 2 | 1.652 | 33.848 | 50.382 | 83.923 | 545 | 8.47 | 2.32 |
| In | 2 | 2.070 | 16.033 | 41.584 | 79.003 | 266 | 0.94 | 0.24 |
| In | 2 | 2.068 | 15.931 | 41.505 | 78.960 | 258 | 0.91 | 0.23 |
| Er | 2 | 2.199 | 13.471 | 40.677 | 78.525 | 259 | 0.44 | 0.11 |
| Er | 2 | 2.238 | 13.117 | 40.537 | 78.451 | 239 | 0.40 | 0.10 |

### Limits

As a test, six supercells were drawn from the harmonic phonons' own distribution of displacements, with zero-point motion. This is the rms force that the harmonic constants miss in them, as a share of the whole, at the first of 100, 300 and 600 K where it passes 40%. The test's supercell is smaller than the phonons', and has harmonic constants of its own. A large share need not shift an element's mean frequency much.

| T (K) | All atoms of S442 | O | Cr | In | Er |
| --- | --- | --- | --- | --- | --- |
| 300 | 32% | 30% | 42% | 28% | 24% |
| 600 | 44% | 43% | 54% | 34% | 36% |

The motion is harmonic, so the peaks are symmetric. These values have no error bar of their own. The potential has no spins, so magnetic order, its heat capacity and its coupling to the lattice are left out. In S442 44% of the rms force at 600 K isn't harmonic, so its values at that temperature and above are rough. For Cr in S442 42% of the rms force isn't harmonic at 300 K, so that element's motion is rough from there. No separate long-range electric term is added to the phonons, so the splitting of longitudinal from transverse optical modes is missing at Γ and rough near it. Neutrons are strongly absorbed by natural In, and that absorption is left out.

## Optical properties of ErCrInO5 in polymorph S442

It is one ordered structure, in space group P-1.

#### Set-up

The cell has 32 atoms, and these vectors in Å, which fix the axes x, y and z and all fractional coordinates: a₁ = (6.3271, -0.0030, 0.0038); a₂ = (0.0374, 6.9683, 0.0020); a₃ = (0.1425, 3.4393, 8.5557). The 4f electrons of Er are kept in the core, so their levels, moments and transitions are left out. The ground state is that of r²SCAN+rVV10 in VASP, at 600 eV on a 3×3×2 mesh, with 264 valence electrons. A Hubbard U − J of 1.8 eV on the d shell of Cr is added, as calculated in VASP for this composition, chosen within the range tried to match half of HSE06's gap, and the structure is kept as it was relaxed, without a U and with the relaxation's own spins. The spins are parallel, as in the relaxation, which need not be the lowest order.

```
       N       E                     dE             d eps       ncg     rms          rms(c)
DAV:   1     0.879902878598E+04    0.87990E+04   -0.75242E+04 10744   0.592E+03
DAV:   2     0.367336888798E+04   -0.51257E+04   -0.45788E+04  9006   0.205E+03
DAV:   3     0.966685347849E+03   -0.27067E+04   -0.25562E+04 11032   0.108E+03
DAV:   4    -0.486167150495E+02   -0.10153E+04   -0.93729E+03 12792   0.765E+02
DAV:   5    -0.409608139256E+03   -0.36099E+03   -0.33758E+03 12200   0.584E+02
DAV:   6    -0.551102042837E+03   -0.14149E+03   -0.13364E+03 13072   0.384E+02    0.120E+02
DAV:   7    -0.462537482793E+03    0.88565E+02   -0.59634E+02 12368   0.290E+02    0.648E+01
DAV:   8    -0.474319041146E+03   -0.11782E+02   -0.21276E+02 13280   0.147E+02    0.424E+01
DAV:   9    -0.479211022698E+03   -0.48920E+01   -0.74925E+01 13248   0.875E+01    0.291E+01
DAV:  10    -0.482055181848E+03   -0.28442E+01   -0.39439E+01 13264   0.649E+01    0.181E+01
DAV:  11    -0.483966907272E+03   -0.19117E+01   -0.16675E+01 13240   0.458E+01    0.115E+01
DAV:  12    -0.484410997795E+03   -0.44409E+00   -0.65150E+00 13280   0.237E+01    0.694E+00
DAV:  13    -0.484542137011E+03   -0.13114E+00   -0.33400E+00 13224   0.170E+01    0.540E+00
DAV:  14    -0.484703765983E+03   -0.16163E+00   -0.18114E+00 13208   0.107E+01    0.281E+00
DAV:  15    -0.484779199739E+03   -0.75434E-01   -0.78261E-01 13200   0.786E+00    0.926E-01
DAV:  16    -0.484815547888E+03   -0.36348E-01   -0.36392E-01 13120   0.390E+00    0.434E-01
DAV:  17    -0.484832523875E+03   -0.16976E-01   -0.18328E-01 13280   0.285E+00    0.297E-01
DAV:  18    -0.484841437408E+03   -0.89135E-02   -0.94969E-02 13274   0.185E+00    0.197E-01
DAV:  19    -0.484846563135E+03   -0.51257E-02   -0.50059E-02 13120   0.145E+00    0.111E-01
DAV:  20    -0.484849181284E+03   -0.26181E-02   -0.25465E-02 12812   0.914E-01    0.106E-01
DAV:  21    -0.484850570311E+03   -0.13890E-02   -0.13334E-02 10472   0.698E-01    0.708E-02
DAV:  22    -0.484851300905E+03   -0.73059E-03   -0.70437E-03 11252   0.487E-01    0.485E-02
DAV:  23    -0.484851671437E+03   -0.37053E-03   -0.37126E-03 10480   0.371E-01    0.352E-02
DAV:  24    -0.484851867705E+03   -0.19627E-03   -0.19556E-03  9128   0.242E-01    0.213E-02
DAV:  25    -0.484851979961E+03   -0.11226E-03   -0.10382E-03  8256   0.209E-01    0.135E-02
DAV:  26    -0.484852036318E+03   -0.56357E-04   -0.55933E-04  8466   0.144E-01    0.936E-03
DAV:  27    -0.484852065568E+03   -0.29249E-04   -0.29391E-04  7328   0.118E-01    0.710E-03
DAV:  28    -0.484852081896E+03   -0.16328E-04   -0.15384E-04  6848   0.914E-02    0.598E-03
DAV:  29    -0.484852089561E+03   -0.76658E-05   -0.82516E-05  6648   0.742E-02
   1 F= -.48485209E+03 E0= -.48485209E+03  d E =-.671846E-33  mag=     8.0000
```

Its density was then held while many empty bands were found on other meshes. ε₂ is the sum of the squared dipoles of all the vertical transitions at each energy, broadened by Gaussians of 0.1 eV, since tetrahedra need too much memory in so large a cell. This treats electrons and holes as independent, so it has no excitons, no local fields and no transitions that need a phonon. These are the optical run's main settings.

```
ENCUT = 600
NBANDS = 254
ISMEAR = 0
SIGMA = 0.1
ISPIN = 2
LDAU = True
LDAUL = -1 2 -1 -1
LDAUU = 0.0 1.8 0.0 0.0
METAGGA = R2SCAN
LUSE_VDW = True
BPARAM = 11.95
CPARAM = 0.0093
ICHARG = 11
LOPTICS = True
OMEGAMAX = 120
NEDOS = 12001
CSHIFT = 1e-06
```

#### Convergence

Both meshes are moved off Γ by half a step, along each axis that has more than one point. A point that lies right on a light band's edge gives that edge too much weight. Here the edge isn't at Γ, so the mesh whose least direct gap is nearer the true one may overshoot, and the other fall short.

On the 2×2×2 mesh VASP's real part begins with the static tensor:

```
  frequency dependent      REAL DIELECTRIC FUNCTION (independent particle, no local field effects) density-density
     E(ev)        X           Y           Z
    0.000000    4.898793    7.079208    4.886492
```

On the 3×3×3 mesh VASP's real part begins with the static tensor:

```
  frequency dependent      REAL DIELECTRIC FUNCTION (independent particle, no local field effects) density-density
     E(ev)        X           Y           Z
    0.000000    5.539057   50.723130    5.078878
```

| Mesh | Distinct points | Bands | Complete to (eV) | Least direct gap (eV) | ε₁(0) along x | Along y | Along z | Mean |
| --- | --- | --- | --- | --- | --- | --- | --- | --- |
| 2×2×2 | 4 | 256 | 25 | 0.807 | 4.897 | 7.065 | 4.885 | 5.616 |
| 3×3×3 | 14 | 256 | 24.47 | 0.336 | 5.274 | 49.636 | 5.021 | 19.977 |

A run is complete up to its top band's lowest level, measured from the valence top. VASP rounds the number of bands up to suit its processors, so two meshes can have unlike numbers. The finer mesh is the one used from here on. As a check, the static limit was also summed directly from the dipoles at the mesh's points, as ε = 1 + (8π e²/V) Σ w r²/ΔE, where r² is the squared dipole as a mean over x, y and z, with e² = 14.400 eV Å, V = 377.17 Å³ and w each point's weight with its spins. That gives 19.912, against 20.447 from VASP. Up to 22 eV, where both runs are complete, this sum is 5.387 on the coarser mesh and 19.682 on the finer. The table shows how this sum and the oscillator strengths build up with the transitions' energy.

| Up to (eV) | ε₁(0) so far | Electrons' worth of strength |
| --- | --- | --- |
| 1 | 15.715 | 0.75 |
| 2 | 16.079 | 0.96 |
| 3 | 16.342 | 1.40 |
| 4 | 16.604 | 2.31 |
| 5 | 17.068 | 4.91 |
| 6 | 17.526 | 8.69 |
| 7 | 17.906 | 13.05 |
| 8 | 18.218 | 17.86 |
| 10 | 18.736 | 29.30 |
| 12 | 19.102 | 41.21 |
| 14 | 19.290 | 49.75 |
| 16 | 19.431 | 58.44 |
| 18 | 19.533 | 66.48 |
| 20 | 19.617 | 74.69 |
| 22 | 19.682 | 82.60 |
| 24 | 19.739 | 90.73 |
| 26 | 19.773 | 96.64 |
| 28 | 19.794 | 100.67 |
| 30 | 19.818 | 106.25 |
| all | 19.912 | 140.71 |

A complete set of bands would give about the cell's 264 electrons, so 123 are missing, all in transitions above 24.47 eV. One electron's strength at the energy ΔE adds (4π e² ħ²/mV)/ΔE² = 3.66 eV²/ΔE² to the static permittivity. So the permittivity here is too low, by at most 123 × 3.66/24.47² = 0.75, and by less as far as those transitions lie higher.

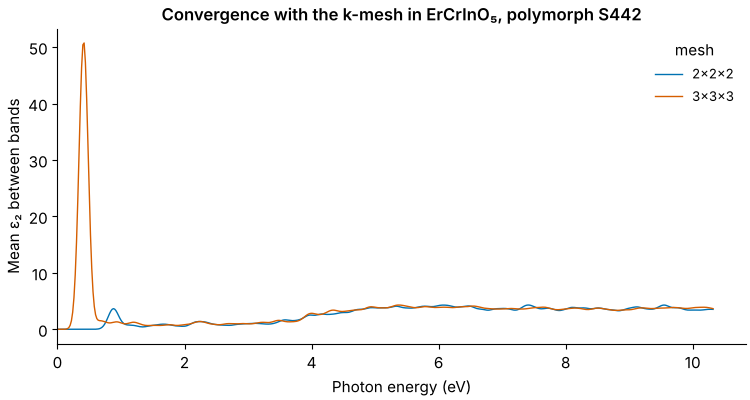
The mean ε₂ of transitions between bands on each k-mesh, as calculated, with no shift and no further smoothing.

#### The gap

The band edges were sought on the finer mesh and in a further run at the held density, at Γ and at the points where the band edges lay without a U. These are VASP's levels in eV round the gap, where the edges and the least direct gap lie.

```
 spin component 1
 k-point     3 :      -0.5000    0.5000    0.0000
  band No.  band energies     occupation
    135       4.3081      1.00000
    136       4.4094      1.00000
    137       4.7362      0.00000
    138       4.8260      0.00000
```

So r²SCAN+rVV10+U has the valence top at (-0.5, 0.5, 0), spin 1 and the conduction bottom at (-0.5, 0.5, 0), spin 1, and its gap is 4.7362 − 4.4094 = 0.327 eV. The least direct gap is 0.327 eV, at (-0.5, 0.5, 0), spin 1.

A semilocal functional tends to make gaps too narrow, so the levels were calculated again in the hybrid HSE06, with no U. A gap needs fewer k-points than a spectrum does. It was run at 500 eV on a 2×2×2 mesh, with the points where the band edges lay without a U added at no weight where the mesh lacks them. r²SCAN+U was run first with the same settings and no rVV10, to give the starting orbitals and a gap to compare with.

```
 spin component 1
 k-point     1 :       0.0000    0.0000    0.0000
  band No.  band energies     occupation
    135       4.3165      1.00000
    136       4.3578      1.00000
    137       5.2741      0.00000
    138       5.2780      0.00000
 k-point     2 :       0.5000    0.0000    0.0000
  band No.  band energies     occupation
    135       4.0979      1.00000
    136       4.1251      1.00000
    137       5.2454      0.00000
    138       5.2633      0.00000
 k-point     3 :       0.0000    0.5000    0.0000
  band No.  band energies     occupation
    135       4.3652      1.00000
    136       4.3961      1.00000
    137       4.8090      0.00000
    138       4.8462      0.00000
 k-point     4 :       0.5000    0.5000    0.0000
  band No.  band energies     occupation
    135       4.3160      1.00000
    136       4.4251      1.00000
    137       4.7824      0.00000
    138       4.8760      0.00000
 k-point     5 :       0.0000    0.0000    0.5000
  band No.  band energies     occupation
    135       4.3301      1.00000
    136       4.3506      1.00000
    137       5.2743      0.00000
    138       5.2773      0.00000
 k-point     6 :       0.5000    0.0000    0.5000
  band No.  band energies     occupation
    135       4.0870      1.00000
    136       4.0973      1.00000
    137       5.2594      0.00000
    138       5.2798      0.00000
 k-point     7 :       0.0000    0.5000    0.5000
  band No.  band energies     occupation
    135       4.3755      1.00000
    136       4.3854      1.00000
    137       4.8087      0.00000
    138       4.8488      0.00000
 k-point     8 :       0.5000    0.5000    0.5000
  band No.  band energies     occupation
    135       4.3528      1.00000
    136       4.3964      1.00000
    137       4.7846      0.00000
    138       4.8748      0.00000
 spin component 2
 k-point     1 :       0.0000    0.0000    0.0000
  band No.  band energies     occupation
    127       3.4556      1.00000
    128       3.5479      1.00000
    129       7.3777      0.00000
    130       7.5066      0.00000
 k-point     2 :       0.5000    0.0000    0.0000
  band No.  band energies     occupation
    127       3.6398      1.00000
    128       3.6605      1.00000
    129       7.2883      0.00000
    130       7.4053      0.00000
 k-point     3 :       0.0000    0.5000    0.0000
  band No.  band energies     occupation
    127       3.6602      1.00000
    128       3.6799      1.00000
    129       6.9053      0.00000
    130       7.0583      0.00000
 k-point     4 :       0.5000    0.5000    0.0000
  band No.  band energies     occupation
    127       3.6025      1.00000
    128       3.6169      1.00000
    129       6.9074      0.00000
    130       7.0710      0.00000
 k-point     5 :       0.0000    0.0000    0.5000
  band No.  band energies     occupation
    127       3.5389      1.00000
    128       3.6123      1.00000
    129       7.4854      0.00000
    130       7.5265      0.00000
 k-point     6 :       0.5000    0.0000    0.5000
  band No.  band energies     occupation
    127       3.7838      1.00000
    128       3.8067      1.00000
    129       7.2999      0.00000
    130       7.4055      0.00000
 k-point     7 :       0.0000    0.5000    0.5000
  band No.  band energies     occupation
    127       3.6681      1.00000
    128       3.6851      1.00000
    129       6.9006      0.00000
    130       7.0051      0.00000
 k-point     8 :       0.5000    0.5000    0.5000
  band No.  band energies     occupation
    127       3.4782      1.00000
    128       3.6989      1.00000
    129       6.8989      0.00000
    130       7.0205      0.00000
```

Its gap is 4.7824 − 4.4251 = 0.357 eV, and its least direct gap among these few points 0.357 eV. The hybrid then took these settings and cycles.

```
ENCUT = 500
NBANDS = 148
ISPIN = 2
GGA = PE
LHFCALC = True
HFSCREEN = 0.20787
PRECFOCK = Fast
```

```
       N       E                     dE             d eps       ncg     rms          rms(c)
DAV:   1    -0.304991362588E+03   -0.30499E+03   -0.42799E+00  8772   0.276E+01    0.247E+00
DAV:   2    -0.305059002613E+03   -0.67640E-01   -0.60587E-01  9248   0.916E+00    0.180E+00
DAV:   3    -0.305069554405E+03   -0.10552E-01   -0.17481E-01  9148   0.523E+00    0.156E+00
DAV:   4    -0.305074304842E+03   -0.47504E-02   -0.71228E-02  8268   0.315E+00    0.122E+00
DAV:   5    -0.305076153986E+03   -0.18491E-02   -0.35286E-02  7408   0.176E+00    0.103E+00
DAV:   6    -0.305076706765E+03   -0.55278E-03   -0.18133E-02  6956   0.129E+00    0.827E-01
DAV:   7    -0.305076652071E+03    0.54694E-04   -0.11564E-02  6852   0.112E+00    0.680E-01
DAV:   8    -0.305076573488E+03    0.78583E-04   -0.78981E-03  6288   0.923E-01    0.541E-01
DAV:   9    -0.305076402965E+03    0.17052E-03   -0.43250E-03  5128   0.783E-01    0.428E-01
DAV:  10    -0.305076248321E+03    0.15464E-03   -0.25132E-03  3976   0.627E-01
   1 F= -.30507625E+03 E0= -.30507625E+03  d E =-.906490E-75  mag=     8.0000
```

These are its levels at every point that was run.

```
 spin component 1
 k-point     1 :       0.0000    0.0000    0.0000
  band No.  band energies     occupation
    135       3.6296      1.00000
    136       3.6758      1.00000
    137       5.5751      0.00000
    138       5.5834      0.00000
 k-point     2 :       0.5000    0.0000    0.0000
  band No.  band energies     occupation
    135       3.3264      1.00000
    136       3.3498      1.00000
    137       5.4925      0.00000
    138       5.5584      0.00000
 k-point     3 :       0.0000    0.5000    0.0000
  band No.  band energies     occupation
    135       3.7195      1.00000
    136       3.7350      1.00000
    137       5.1580      0.00000
    138       5.2096      0.00000
 k-point     4 :       0.5000    0.5000    0.0000
  band No.  band energies     occupation
    135       3.6389      1.00000
    136       3.7812      1.00000
    137       5.0866      0.00000
    138       5.2088      0.00000
 k-point     5 :       0.0000    0.0000    0.5000
  band No.  band energies     occupation
    135       3.6515      1.00000
    136       3.6594      1.00000
    137       5.5748      0.00000
    138       5.5833      0.00000
 k-point     6 :       0.5000    0.0000    0.5000
  band No.  band energies     occupation
    135       3.3140      1.00000
    136       3.3408      1.00000
    137       5.5030      0.00000
    138       5.5702      0.00000
 k-point     7 :       0.0000    0.5000    0.5000
  band No.  band energies     occupation
    135       3.7179      1.00000
    136       3.7365      1.00000
    137       5.1571      0.00000
    138       5.2146      0.00000
 k-point     8 :       0.5000    0.5000    0.5000
  band No.  band energies     occupation
    135       3.6862      1.00000
    136       3.7621      1.00000
    137       5.0755      0.00000
    138       5.2144      0.00000
 spin component 2
 k-point     1 :       0.0000    0.0000    0.0000
  band No.  band energies     occupation
    127       2.7190      1.00000
    128       2.8151      1.00000
    129       7.5482      0.00000
    130       7.6013      0.00000
 k-point     2 :       0.5000    0.0000    0.0000
  band No.  band energies     occupation
    127       2.9197      1.00000
    128       2.9625      1.00000
    129       7.2760      0.00000
    130       7.4541      0.00000
 k-point     3 :       0.0000    0.5000    0.0000
  band No.  band energies     occupation
    127       2.9373      1.00000
    128       2.9707      1.00000
    129       7.2656      0.00000
    130       7.4281      0.00000
 k-point     4 :       0.5000    0.5000    0.0000
  band No.  band energies     occupation
    127       2.8255      1.00000
    128       2.9133      1.00000
    129       7.2663      0.00000
    130       7.4135      0.00000
 k-point     5 :       0.0000    0.0000    0.5000
  band No.  band energies     occupation
    127       2.8081      1.00000
    128       2.8785      1.00000
    129       7.5429      0.00000
    130       7.6093      0.00000
 k-point     6 :       0.5000    0.0000    0.5000
  band No.  band energies     occupation
    127       3.0644      1.00000
    128       3.1010      1.00000
    129       7.2869      0.00000
    130       7.4444      0.00000
 k-point     7 :       0.0000    0.5000    0.5000
  band No.  band energies     occupation
    127       2.9531      1.00000
    128       2.9796      1.00000
    129       7.2316      0.00000
    130       7.3890      0.00000
 k-point     8 :       0.5000    0.5000    0.5000
  band No.  band energies     occupation
    127       2.7408      1.00000
    128       2.9867      1.00000
    129       7.2256      0.00000
    130       7.4128      0.00000
```

The valence top lies at (0.5, 0.5, 0) in spin 1 and the conduction bottom at (0.5, 0.5, 0.5) in spin 1, so the gap is 5.0755 − 3.7812 = 1.294 eV. Among these points the least direct gap is 1.305 eV, at (0.5, 0.5, 0). At the same settings the hybrid thus changes the gap by +0.937 eV. Those settings, with no rVV10, a lower cutoff and fewer points, take the gap from r²SCAN+rVV10+U's 0.327 to 0.357 eV, which no error bar here covers. Against the gap of the spectrum's own bands, HSE06's lies 1.2943 − 0.3268 = 0.9675 eV higher. Moving all their empty levels up by that puts their least direct gap at 0.327 + 0.967 = 1.29 eV.

HSE06's gap in this composition was used in choosing U, so the two gaps aren't independent.

These are the gaps within each spin, from the levels of those two runs.

| Spin | r²SCAN+U (eV) | HSE06 (eV) | Change |
| --- | --- | --- | --- |
| 1 | 0.357 | 1.294 | +0.937 |
| 2 | 3.092 | 4.124 | +1.032 |

For an error bar both were run again on a 2×2×1 mesh. First r²SCAN+U, then HSE06:

```
 spin component 1
 k-point     4 :       0.5000    0.5000    0.0000
  band No.  band energies     occupation
    135       4.3166      1.00000
    136       4.4243      1.00000
    137       4.7842      0.00000
    138       4.8776      0.00000
```

```
 spin component 1
 k-point     4 :       0.5000    0.5000    0.0000
  band No.  band energies     occupation
    135       3.6389      1.00000
    136       3.7818      1.00000
    137       5.0882      0.00000
    138       5.2095      0.00000
```

Here the gaps are 4.7842 − 4.4243 = 0.360 eV and 5.0882 − 3.7818 = 1.306 eV, so the hybrid's change is +0.947 eV. HSE06's gaps on the two meshes differ by |1.2943 − 1.3064| = 0.0121 eV.

Spin–orbit coupling was left out, since without a U no p, d or f shell of arsenic or a heavier element makes up 5% of either band edge.

#### Which transitions are allowed

A transition's oscillator strength along an axis is f = ΔE |r|² / (ħ²/2m), with r the dipole between its two states, read from VASP's file WAVEDER. It is added up over degenerate levels, for one spin. ħ²/2m is 3.810 eV Å². Here and below, physical constants are CODATA's. V1 is the highest filled band and C1 the lowest empty one. Here a transition counts as allowed if f reaches 0.05 along some axis, as forbidden if it stays under 0.001, and as weak in between. These are the lowest at the points of the further run, among those from at most the 11 highest filled bands to at most the 7 lowest empty ones, with r²SCAN+rVV10+U's own energies.

At (0.5, 0.5, 0.167):

| ΔE (eV) | Spin | From | To | r² along x, y, z (Å²) | f along x | f along y | f along z | Kind |
| --- | --- | --- | --- | --- | --- | --- | --- | --- |
| 0.336 | 1 | V1 (Cr d 53% and O p 43%) | C1 (Cr d 59% and O p 35%) | 0.0389, 0.0197, 0.1581 | 0.0034 | 0.0017 | 0.0139 | weak |
| 0.419 | 1 | V2 (Cr d 51% and O p 43%) | C1 (Cr d 59% and O p 35%) | 0.0236, 19.8792, 0.0069 | 0.0026 | 2.1883 | 0.0008 | allowed |
| 0.423 | 1 | V1 (Cr d 53% and O p 43%) | C2 (Cr d 61% and O p 36%) | 0.0811, 24.8782, 0.0383 | 0.0090 | 2.7595 | 0.0043 | allowed |
| 0.506 | 1 | V2 (Cr d 51% and O p 43%) | C2 (Cr d 61% and O p 36%) | 0.0126, 0.1107, 0.0003 | 0.0017 | 0.0147 | 0.0000 | weak |
| 0.652 | 1 | V3 (O p 49% and Cr d 43%) | C1 (Cr d 59% and O p 35%) | 0.0119, 2.3816, 0.0802 | 0.0020 | 0.4074 | 0.0137 | allowed |
| 0.735 | 1 | V4 (O p 51% and Cr d 38%) | C1 (Cr d 59% and O p 35%) | 0.0608, 0.1429, 0.2741 | 0.0117 | 0.0276 | 0.0529 | allowed |
| 0.738 | 1 | V3 (O p 49% and Cr d 43%) | C2 (Cr d 61% and O p 36%) | 0.0455, 0.4601, 0.0200 | 0.0088 | 0.0892 | 0.0039 | allowed |
| 0.789 | 1 | V5 (O p 46% and Cr d 45%) | C1 (Cr d 59% and O p 35%) | 0.0001, 0.0053, 0.0209 | 0.0000 | 0.0011 | 0.0043 | weak |
| 0.822 | 1 | V4 (O p 51% and Cr d 38%) | C2 (Cr d 61% and O p 36%) | 0.0085, 0.1905, 0.0089 | 0.0018 | 0.0411 | 0.0019 | weak |
| 0.841 | 1 | V6 (Cr d 45% and O p 44%) | C1 (Cr d 59% and O p 35%) | 0.0072, 0.1884, 0.0064 | 0.0016 | 0.0416 | 0.0014 | weak |
| 0.875 | 1 | V5 (O p 46% and Cr d 45%) | C2 (Cr d 61% and O p 36%) | 0.0647, 0.5604, 0.0269 | 0.0149 | 0.1287 | 0.0062 | allowed |
| 0.928 | 1 | V6 (Cr d 45% and O p 44%) | C2 (Cr d 61% and O p 36%) | 0.0021, 0.0083, 0.0613 | 0.0005 | 0.0020 | 0.0149 | weak |

At (0, 0.5, 0):

| ΔE (eV) | Spin | From | To | r² along x, y, z (Å²) | f along x | f along y | f along z | Kind |
| --- | --- | --- | --- | --- | --- | --- | --- | --- |
| 0.359 | 1 | V1 (Cr d 58% and O p 39%) | C1 (Cr d 66% and O p 31%) | 0.0000, 0.0000, 0.0000 | 0.0000 | 0.0000 | 0.0000 | forbidden |
| 0.396 | 1 | V1 (Cr d 58% and O p 39%) | C2 (Cr d 65% and O p 32%) | 0.1494, 28.1618, 0.0011 | 0.0155 | 2.9308 | 0.0001 | allowed |
| 0.407 | 1 | V2 (Cr d 62% and O p 35%) | C1 (Cr d 66% and O p 31%) | 0.0842, 34.4015, 0.0257 | 0.0090 | 3.6731 | 0.0027 | allowed |
| 0.445 | 1 | V2 (Cr d 62% and O p 35%) | C2 (Cr d 65% and O p 32%) | 0.0000, 0.0000, 0.0000 | 0.0000 | 0.0000 | 0.0000 | forbidden |
| 0.813 | 1 | V3 (O p 50% and Cr d 42%) | C1 (Cr d 66% and O p 31%) | 0.0000, 0.0000, 0.0000 | 0.0000 | 0.0000 | 0.0000 | forbidden |
| 0.851 | 1 | V3 (O p 50% and Cr d 42%) | C2 (Cr d 65% and O p 32%) | 0.1415, 0.0194, 0.0361 | 0.0316 | 0.0043 | 0.0081 | weak |
| 0.862 | 1 | V4 (O p 51% and Cr d 40%) | C1 (Cr d 66% and O p 31%) | 0.0908, 0.4697, 0.0027 | 0.0205 | 0.1062 | 0.0006 | allowed |
| 0.865 | 1 | V5 (O p 65% and Cr d 26%) | C1 (Cr d 66% and O p 31%) | 0.0000, 0.0000, 0.0000 | 0.0000 | 0.0000 | 0.0000 | forbidden |
| 0.900 | 1 | V4 (O p 51% and Cr d 40%) | C2 (Cr d 65% and O p 32%) | 0.0000, 0.0000, 0.0000 | 0.0000 | 0.0000 | 0.0000 | forbidden |
| 0.903 | 1 | V5 (O p 65% and Cr d 26%) | C2 (Cr d 65% and O p 32%) | 0.1760, 0.1650, 0.0000 | 0.0417 | 0.0391 | 0.0000 | weak |
| 0.993 | 1 | V6 (O p 56% and Cr d 34%) | C1 (Cr d 66% and O p 31%) | 0.1057, 0.3782, 0.0054 | 0.0275 | 0.0985 | 0.0014 | allowed |
| 1.031 | 1 | V6 (O p 56% and Cr d 34%) | C2 (Cr d 65% and O p 32%) | 0.0000, 0.0000, 0.0000 | 0.0000 | 0.0000 | 0.0000 | forbidden |

At (-0.5, 0.5, 0):

| ΔE (eV) | Spin | From | To | r² along x, y, z (Å²) | f along x | f along y | f along z | Kind |
| --- | --- | --- | --- | --- | --- | --- | --- | --- |
| 0.327 | 1 | V1 (Cr d 52% and O p 44%) | C1 (Cr d 60% and O p 35%) | 0.0000, 0.0000, 0.0000 | 0.0000 | 0.0000 | 0.0000 | forbidden |
| 0.417 | 1 | V1 (Cr d 52% and O p 44%) | C2 (Cr d 61% and O p 36%) | 0.1237, 25.0544, 0.0748 | 0.0135 | 2.7396 | 0.0082 | allowed |
| 0.428 | 1 | V2 (Cr d 53% and O p 42%) | C1 (Cr d 60% and O p 35%) | 0.0567, 20.9415, 0.0003 | 0.0064 | 2.3530 | 0.0000 | allowed |
| 0.518 | 1 | V2 (Cr d 53% and O p 42%) | C2 (Cr d 61% and O p 36%) | 0.0000, 0.0000, 0.0000 | 0.0000 | 0.0000 | 0.0000 | forbidden |
| 0.671 | 1 | V3 (O p 54% and Cr d 37%) | C1 (Cr d 60% and O p 35%) | 0.1277, 1.8270, 0.6804 | 0.0225 | 0.3219 | 0.1199 | allowed |
| 0.690 | 1 | V4 (O p 49% and Cr d 43%) | C1 (Cr d 60% and O p 35%) | 0.0000, 0.0000, 0.0000 | 0.0000 | 0.0000 | 0.0000 | forbidden |
| 0.761 | 1 | V3 (O p 54% and Cr d 37%) | C2 (Cr d 61% and O p 36%) | 0.0000, 0.0000, 0.0000 | 0.0000 | 0.0000 | 0.0000 | forbidden |
| 0.779 | 1 | V4 (O p 49% and Cr d 43%) | C2 (Cr d 61% and O p 36%) | 0.0268, 1.0229, 0.0095 | 0.0055 | 0.2093 | 0.0019 | allowed |
| 0.780 | 1 | V5 (Cr d 46% and O p 45%) | C1 (Cr d 60% and O p 35%) | 0.0000, 0.0000, 0.0000 | 0.0000 | 0.0000 | 0.0000 | forbidden |
| 0.842 | 1 | V6 (O p 45% and Cr d 44%) | C1 (Cr d 60% and O p 35%) | 0.0083, 0.3104, 0.0013 | 0.0018 | 0.0686 | 0.0003 | allowed |
| 0.869 | 1 | V5 (Cr d 46% and O p 45%) | C2 (Cr d 61% and O p 36%) | 0.0846, 0.3681, 0.0153 | 0.0193 | 0.0840 | 0.0035 | allowed |
| 0.932 | 1 | V6 (O p 45% and Cr d 44%) | C2 (Cr d 61% and O p 36%) | 0.0000, 0.0000, 0.0000 | 0.0000 | 0.0000 | 0.0000 | forbidden |

At Γ:

| ΔE (eV) | Spin | From | To | r² along x, y, z (Å²) | f along x | f along y | f along z | Kind |
| --- | --- | --- | --- | --- | --- | --- | --- | --- |
| 0.888 | 1 | V1 (O p 47% and Cr d 47%) | C1 (Cr d 63% and O p 35%) | 0.0005, 0.0485, 0.0041 | 0.0001 | 0.0113 | 0.0010 | weak |
| 0.902 | 1 | V1 (O p 47% and Cr d 47%) | C2 (Cr d 62% and O p 37%) | 0.0000, 0.0000, 0.0000 | 0.0000 | 0.0000 | 0.0000 | forbidden |
| 0.926 | 1 | V2 (Cr d 48% and O p 45%) | C1 (Cr d 63% and O p 35%) | 0.0000, 0.0000, 0.0000 | 0.0000 | 0.0000 | 0.0000 | forbidden |
| 0.940 | 1 | V2 (Cr d 48% and O p 45%) | C2 (Cr d 62% and O p 37%) | 0.0007, 0.1350, 0.0005 | 0.0002 | 0.0333 | 0.0001 | weak |
| 1.304 | 1 | V3 (O p 49% and Cr d 45%) | C1 (Cr d 63% and O p 35%) | 0.0000, 0.0031, 0.0430 | 0.0000 | 0.0011 | 0.0147 | weak |
| 1.318 | 1 | V3 (O p 49% and Cr d 45%) | C2 (Cr d 62% and O p 37%) | 0.0000, 0.0000, 0.0000 | 0.0000 | 0.0000 | 0.0000 | forbidden |
| 1.343 | 1 | V4 (Cr d 48% and O p 45%) | C1 (Cr d 63% and O p 35%) | 0.0193, 0.0059, 0.0023 | 0.0068 | 0.0021 | 0.0008 | weak |
| 1.355 | 1 | V5 (Cr d 51% and O p 41%) | C1 (Cr d 63% and O p 35%) | 0.0000, 0.0000, 0.0000 | 0.0000 | 0.0000 | 0.0000 | forbidden |
| 1.356 | 1 | V4 (Cr d 48% and O p 45%) | C2 (Cr d 62% and O p 37%) | 0.0000, 0.0000, 0.0000 | 0.0000 | 0.0000 | 0.0000 | forbidden |
| 1.369 | 1 | V5 (Cr d 51% and O p 41%) | C2 (Cr d 62% and O p 37%) | 0.0001, 0.0013, 0.0002 | 0.0001 | 0.0005 | 0.0001 | forbidden |
| 1.456 | 1 | V6 (Cr d 51% and O p 37%) | C1 (Cr d 63% and O p 35%) | 0.0000, 0.0000, 0.0000 | 0.0000 | 0.0000 | 0.0000 | forbidden |
| 1.470 | 1 | V6 (Cr d 51% and O p 37%) | C2 (Cr d 62% and O p 37%) | 0.0017, 0.0033, 0.0233 | 0.0007 | 0.0013 | 0.0090 | weak |

The lowest transition, at (-0.5, 0.5, 0), goes from Cr d 52% and O p 44% to Cr d 60% and O p 35%. It is forbidden. The lowest allowed one at the points listed lies 0.069 eV higher, at (0, 0.5, 0).

#### The spectrum

These are rows of VASP's imaginary part, every 0.1 eV and then every 0.5, on the 3×3×3 mesh, from just under the gap, before any shift.

```
  frequency dependent IMAGINARY DIELECTRIC FUNCTION (independent particle, no local field effects) density-density
     E(ev)      X         Y         Z
    0.100000    0.194319    0.156669    0.040135
    0.200000    0.045503    1.949241    0.026891
    0.300000    0.142697   43.961670    0.118197
    0.400000    0.400550  148.726724    0.163119
    0.500000    0.225990   74.200248    0.096047
    0.600000    0.213818    7.785305    0.240236
    0.700000    0.811093    3.115988    0.414586
    0.800000    0.868391    2.268645    0.315036
    0.900000    0.740285    2.901846    0.236383
    1.000000    0.651339    2.420452    0.297347
    1.100000    0.671401    1.974798    0.378347
    1.200000    0.898581    2.398585    0.435113
    1.300000    0.701928    1.732013    0.367899
    1.400000    0.480955    1.198152    0.335070
    1.500000    0.544925    1.222103    0.318188
    1.600000    0.788243    0.974209    0.288381
    1.700000    0.944699    1.005984    0.348491
    1.800000    0.842199    1.144751    0.346855
    1.900000    0.788693    0.882773    0.356592
    2.000000    0.726421    1.246779    0.438383
    2.100000    0.565838    1.808152    0.554737
    2.200000    0.505412    2.714152    0.761926
    2.300000    0.459293    2.807916    0.630962
    2.400000    0.432289    1.908522    0.584352
    2.500000    0.428292    1.501766    0.572805
    2.600000    0.477410    1.556441    0.576414
    2.700000    0.585882    1.830975    0.572389
    2.800000    0.535581    1.857342    0.496820
    2.900000    0.352163    2.174533    0.496047
    3.000000    0.276401    2.134676    0.497233
    3.100000    0.368115    2.027854    0.713740
    3.200000    0.634379    2.032521    0.968782
    3.300000    0.660461    1.935867    0.987322
    3.400000    0.715994    2.401351    0.986227
    3.500000    1.232665    2.347745    1.154403
    3.600000    1.303694    1.549131    1.179053
    3.700000    1.022868    1.680969    1.288772
    3.800000    1.324958    1.963819    1.380550
    3.900000    2.769656    2.478449    1.686213
    4.000000    3.780062    2.946932    1.789031
    4.100000    3.108790    3.004219    1.800851
    4.200000    2.846008    3.414768    2.077844
    4.300000    3.572061    3.951390    2.427130
    4.400000    3.632955    3.542231    2.669987
    4.500000    3.285260    3.137879    3.014583
    4.600000    3.464075    3.237494    3.215360
    4.700000    3.697930    3.245226    3.362958
    4.800000    3.954619    3.104111    3.540026
    4.900000    4.332427    3.361642    4.095497
    5.000000    4.145519    3.429388    4.124416
    5.100000    3.855303    3.560096    3.976759
    5.200000    3.809188    3.717236    3.973873
    5.300000    4.413262    4.195704    3.862984
    5.400000    4.655791    4.213105    3.965173
    5.500000    4.715357    3.337717    4.213725
    5.600000    4.313075    2.956677    4.308483
    5.700000    4.124924    3.052889    4.450172
    5.800000    4.241477    3.223836    4.548890
    5.900000    4.039970    3.210806    4.405362
    6.000000    3.988933    3.353251    4.329505
    6.100000    4.014744    3.492498    4.227374
    6.200000    3.966143    3.400886    4.150895
    6.300000    4.216421    3.423840    4.138030
    6.400000    4.323890    3.447844    4.148177
    6.500000    4.176435    3.663382    4.421918
    6.600000    3.751059    3.673482    4.752107
    6.700000    3.497507    3.369004    4.465366
    6.800000    3.341700    3.383804    4.218593
    6.900000    3.136549    3.299701    4.310682
    7.000000    2.962216    3.226938    4.585721
    7.100000    2.943493    3.480579    4.560174
    7.200000    2.955383    3.624660    4.345544
    7.300000    2.992864    3.444521    4.354593
    7.400000    2.899869    3.634761    4.456600
    7.500000    2.853924    4.426493    4.190606
    7.600000    3.041958    4.645543    3.979885
    7.700000    3.325233    4.210542    4.042688
    7.800000    3.167101    3.501849    3.997423
    7.900000    2.890534    3.533144    3.982020
    8.000000    2.985550    3.959406    3.875981
    8.100000    3.026105    4.413592    3.738588
    8.200000    3.106852    4.612862    3.492462
    8.300000    3.133069    4.207293    3.267402
    8.400000    3.025143    4.307173    3.319481
    8.500000    2.897359    4.942898    3.426519
    8.600000    3.005054    4.507879    3.357056
    8.700000    3.055329    3.960311    3.307558
    8.800000    2.923846    3.845779    3.273279
    8.900000    2.892230    3.942001    3.459898
    9.000000    2.807381    4.145313    3.400966
    9.100000    2.794177    4.501079    3.629460
    9.200000    2.829510    4.783498    3.786106
    9.300000    2.777194    4.564566    3.778821
    9.400000    2.701946    4.547231    3.827255
    9.500000    2.750761    4.715857    3.753692
    9.600000    2.895684    4.662775    3.828340
    9.700000    2.981916    4.583987    4.038358
    9.800000    2.921041    4.555934    3.879207
    9.900000    3.077902    4.554897    3.446640
   10.000000    3.464234    4.494020    3.460438
   10.100000    3.810785    4.342717    3.460380
   10.200000    3.971254    4.126331    3.602906
   10.300000    3.650610    3.917277    3.579455
   10.500000    3.383482    3.492705    3.558379
   11.000000    2.927419    2.997724    2.962135
   11.500000    3.148217    3.155410    2.476053
   12.000000    2.381151    2.417416    2.096041
   12.500000    2.155127    2.198875    1.911221
   13.000000    2.161314    1.763342    1.529776
   13.500000    1.869261    1.671676    1.454143
   14.000000    1.868361    1.496709    1.502710
   14.500000    1.703577    1.371334    1.618597
   15.000000    1.646508    1.464051    1.883161
   15.500000    1.473794    1.616898    2.097504
   16.000000    1.352092    1.459851    1.771019
   16.500000    1.479997    1.330514    1.520504
   17.000000    1.349270    1.277061    1.302257
   17.500000    1.368250    1.087583    1.337495
   18.000000    1.298446    1.106433    1.391814
   18.500000    1.299240    1.236638    1.351854
   19.000000    1.230412    1.269923    1.275126
   19.500000    1.264780    1.157000    1.193104
   20.000000    1.201011    1.093862    1.131842
   20.500000    1.176217    0.994594    1.087013
   21.000000    1.113811    1.018226    1.022602
   21.500000    1.195998    1.044285    1.005708
   22.000000    1.299321    1.055305    1.066088
   22.500000    1.201071    0.910406    1.095850
   23.000000    1.092350    0.949291    0.967875
   23.500000    1.055219    0.896616    0.885244
   24.000000    0.944234    0.810025    0.820839
```

Every transition under 30 eV was moved up by the 0.967 eV that brings the gap to HSE06's, with its dipole kept, and ε₁ was found again. That takes the mean static permittivity from 19.98 to 9.05, with principal values from 4.34 to 18.25.

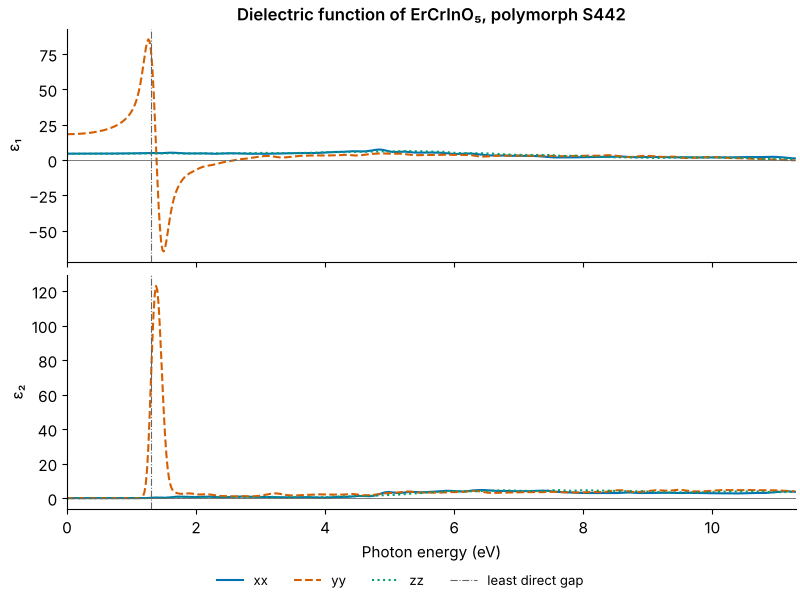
The real (top) and imaginary (bottom) diagonal parts of the dielectric tensor from independent transitions in r²SCAN+rVV10+U, moved up by 0.97 eV to HSE06's gap, smoothed by 0.05 eV.

The table gives the tensor that results, in the axes above, each value as a mean over 0.02 eV. The complex index is n + ik = √ε, the absorption coefficient is α = 4πk/λ, and the reflectance face on is |(√ε − 1)/(√ε + 1)|². In the table n, k and α are those of the mean of the tensor's diagonal, and R is the mean over its three principal polarisations.

| Energy (eV) | ε₁ xx | ε₁ yy | ε₁ zz | ε₁ xy | ε₁ xz | ε₁ yz | ε₂ xx | ε₂ yy | ε₂ zz | ε₂ xy | ε₂ xz | ε₂ yz | n | k | α (1/µm) | R (%) |
| --- | --- | --- | --- | --- | --- | --- | --- | --- | --- | --- | --- | --- | --- | --- | --- | --- |
| 0.0 | 4.49 | 18.25 | 4.40 | 0.16 | 0.09 | -0.05 | 0.00 | 0.00 | 0.00 | 0.00 | 0.00 | 0.00 | 3.008 | 0.000 | 0.00 | 21.3 |
| 0.3 | 4.51 | 18.92 | 4.41 | 0.17 | 0.09 | -0.05 | 0.00 | 0.00 | 0.00 | 0.00 | 0.00 | 0.00 | 3.046 | 0.000 | 0.00 | 21.6 |
| 0.4 | 4.52 | 19.49 | 4.42 | 0.18 | 0.10 | -0.05 | 0.00 | 0.00 | 0.00 | 0.00 | 0.00 | 0.00 | 3.079 | 0.000 | 0.00 | 21.8 |
| 0.5 | 4.53 | 20.30 | 4.43 | 0.19 | 0.10 | -0.06 | 0.00 | 0.00 | 0.00 | 0.00 | 0.00 | 0.00 | 3.123 | 0.000 | 0.00 | 22.1 |
| 0.6 | 4.55 | 21.42 | 4.44 | 0.20 | 0.10 | -0.06 | 0.00 | 0.00 | 0.00 | 0.00 | 0.00 | 0.00 | 3.184 | 0.000 | 0.00 | 22.4 |
| 0.7 | 4.57 | 22.97 | 4.46 | 0.22 | 0.11 | -0.06 | 0.00 | 0.00 | 0.00 | 0.00 | 0.00 | 0.00 | 3.266 | 0.000 | 0.00 | 22.9 |
| 0.8 | 4.60 | 25.17 | 4.48 | 0.25 | 0.11 | -0.06 | 0.00 | 0.00 | 0.00 | 0.00 | 0.00 | 0.00 | 3.379 | 0.000 | 0.00 | 23.5 |
| 0.9 | 4.64 | 28.44 | 4.50 | 0.29 | 0.12 | -0.07 | 0.00 | 0.00 | 0.00 | 0.00 | 0.00 | 0.00 | 3.540 | 0.000 | 0.00 | 24.4 |
| 1.0 | 4.69 | 33.74 | 4.53 | 0.36 | 0.13 | -0.07 | 0.00 | 0.00 | 0.00 | 0.00 | 0.00 | 0.00 | 3.784 | 0.000 | 0.00 | 25.5 |
| 1.1 | 4.76 | 43.98 | 4.58 | 0.48 | 0.15 | -0.09 | 0.00 | 0.00 | 0.00 | 0.00 | 0.00 | 0.00 | 4.216 | 0.000 | 0.00 | 27.1 |
| 1.2 | 4.89 | 71.47 | 4.66 | 0.81 | 0.20 | -0.13 | 0.00 | 0.00 | 0.00 | 0.00 | 0.00 | 0.00 | 5.197 | 0.000 | 0.00 | 29.9 |
| 1.3 | 5.02 | 98.91 | 4.68 | 1.42 | 0.21 | -0.09 | 0.23 | 83.66 | 0.15 | 0.92 | 0.12 | -0.13 | 6.402 | 2.188 | 28.83 | 33.3 |
| 1.4 | 4.83 | -22.99 | 4.61 | -0.16 | 0.10 | 0.00 | 0.39 | 145.22 | 0.14 | 2.36 | 0.15 | -0.02 | 4.705 | 5.163 | 73.26 | 36.1 |
| 1.5 | 4.88 | -76.06 | 4.74 | -1.55 | 0.11 | -0.15 | 0.16 | 38.82 | 0.10 | 0.74 | 0.07 | -0.06 | 1.332 | 4.891 | 74.36 | 39.5 |
| 1.6 | 5.27 | -36.18 | 4.81 | -0.94 | 0.13 | 0.02 | 0.40 | 4.45 | 0.31 | -0.23 | 0.13 | -0.21 | 0.290 | 2.964 | 48.07 | 41.9 |
| 1.7 | 5.01 | -20.44 | 4.62 | -0.31 | 0.06 | 0.11 | 0.93 | 2.81 | 0.41 | -0.45 | 0.12 | -0.02 | 0.358 | 1.932 | 33.29 | 41.0 |
| 1.8 | 4.67 | -12.82 | 4.55 | 0.12 | 0.12 | 0.06 | 0.78 | 2.35 | 0.27 | -0.14 | 0.09 | 0.06 | 0.475 | 1.193 | 21.77 | 39.4 |
| 1.9 | 4.63 | -9.19 | 4.67 | 0.09 | 0.13 | -0.04 | 0.73 | 2.95 | 0.25 | 0.19 | 0.17 | 0.14 | 0.821 | 0.798 | 15.37 | 36.9 |
| 2.0 | 4.65 | -7.02 | 4.71 | -0.11 | 0.06 | -0.17 | 0.62 | 2.12 | 0.32 | 0.28 | 0.20 | 0.06 | 1.015 | 0.502 | 10.18 | 36.7 |
| 2.1 | 4.76 | -4.68 | 4.70 | -0.29 | 0.02 | -0.15 | 0.76 | 2.18 | 0.41 | 0.19 | 0.20 | -0.06 | 1.330 | 0.420 | 8.94 | 33.5 |
| 2.2 | 4.49 | -3.93 | 4.61 | -0.23 | -0.07 | -0.08 | 0.89 | 2.28 | 0.42 | 0.01 | 0.19 | -0.08 | 1.383 | 0.432 | 9.63 | 31.2 |
| 2.3 | 4.38 | -3.04 | 4.60 | -0.15 | -0.08 | -0.07 | 0.59 | 1.51 | 0.36 | 0.02 | 0.08 | -0.04 | 1.436 | 0.286 | 6.66 | 31.3 |
| 2.4 | 4.61 | -1.75 | 4.63 | -0.16 | -0.04 | -0.10 | 0.49 | 1.17 | 0.33 | 0.06 | 0.07 | -0.08 | 1.594 | 0.208 | 5.05 | 28.1 |
| 2.5 | 4.78 | -0.94 | 4.67 | -0.22 | -0.03 | -0.03 | 0.60 | 1.17 | 0.30 | -0.01 | 0.07 | -0.11 | 1.697 | 0.203 | 5.15 | 22.8 |
| 2.6 | 4.76 | -0.11 | 4.76 | -0.12 | -0.04 | -0.03 | 0.87 | 0.88 | 0.30 | -0.05 | 0.06 | -0.03 | 1.781 | 0.192 | 5.05 | 16.2 |
| 2.7 | 4.54 | 0.71 | 4.80 | -0.16 | -0.02 | -0.09 | 0.92 | 1.11 | 0.36 | -0.01 | 0.04 | -0.04 | 1.843 | 0.216 | 5.91 | 11.6 |
| 2.8 | 4.46 | 1.04 | 4.84 | -0.12 | 0.01 | -0.10 | 0.81 | 1.04 | 0.33 | -0.09 | 0.06 | -0.09 | 1.866 | 0.194 | 5.51 | 10.7 |
| 2.9 | 4.42 | 1.90 | 4.95 | -0.11 | -0.01 | -0.06 | 0.81 | 0.95 | 0.39 | -0.08 | 0.11 | -0.16 | 1.948 | 0.184 | 5.41 | 10.8 |
| 3.0 | 4.33 | 2.58 | 5.01 | -0.07 | -0.10 | 0.03 | 0.66 | 1.40 | 0.46 | -0.11 | 0.11 | -0.08 | 2.005 | 0.210 | 6.37 | 12.0 |
| 3.1 | 4.43 | 2.97 | 5.07 | -0.03 | -0.13 | -0.11 | 0.55 | 2.12 | 0.65 | -0.11 | 0.02 | -0.08 | 2.056 | 0.268 | 8.43 | 13.4 |
| 3.2 | 4.50 | 2.53 | 4.86 | 0.05 | -0.09 | 0.03 | 0.49 | 2.87 | 0.75 | -0.08 | -0.03 | -0.27 | 2.019 | 0.339 | 11.00 | 14.2 |
| 3.3 | 4.59 | 1.71 | 4.83 | 0.06 | -0.08 | 0.23 | 0.44 | 2.53 | 0.58 | -0.01 | -0.04 | -0.06 | 1.949 | 0.304 | 10.16 | 13.7 |
| 3.4 | 4.70 | 1.89 | 4.91 | 0.02 | -0.06 | 0.02 | 0.42 | 1.75 | 0.60 | 0.00 | -0.08 | 0.20 | 1.972 | 0.234 | 8.05 | 12.4 |
| 3.5 | 4.82 | 2.46 | 4.93 | 0.06 | -0.03 | -0.30 | 0.44 | 1.43 | 0.56 | 0.03 | -0.09 | 0.02 | 2.027 | 0.200 | 7.08 | 12.3 |
| 3.6 | 4.92 | 3.00 | 4.99 | 0.02 | 0.01 | -0.20 | 0.52 | 1.69 | 0.60 | 0.12 | -0.13 | -0.30 | 2.087 | 0.224 | 8.18 | 13.3 |
| 3.7 | 4.89 | 3.03 | 5.00 | -0.11 | 0.08 | 0.02 | 0.60 | 1.83 | 0.54 | 0.11 | -0.09 | -0.31 | 2.088 | 0.237 | 8.89 | 13.5 |
| 3.8 | 4.85 | 3.30 | 5.13 | -0.12 | 0.07 | 0.11 | 0.47 | 1.93 | 0.49 | 0.00 | -0.06 | -0.27 | 2.117 | 0.228 | 8.78 | 13.9 |
| 3.9 | 5.04 | 3.23 | 5.27 | -0.07 | 0.06 | 0.24 | 0.31 | 2.23 | 0.49 | -0.01 | -0.06 | -0.21 | 2.137 | 0.236 | 9.33 | 14.5 |
| 4.0 | 5.34 | 3.13 | 5.52 | -0.09 | 0.09 | 0.23 | 0.29 | 2.08 | 0.53 | -0.01 | -0.08 | -0.05 | 2.171 | 0.222 | 9.02 | 14.8 |
| 4.1 | 5.63 | 3.28 | 5.68 | -0.07 | 0.14 | 0.15 | 0.45 | 2.04 | 0.81 | -0.05 | -0.05 | -0.06 | 2.219 | 0.248 | 10.32 | 15.4 |
| 4.2 | 5.69 | 3.35 | 5.58 | -0.02 | 0.10 | 0.27 | 0.69 | 1.99 | 1.01 | -0.05 | 0.01 | -0.07 | 2.225 | 0.277 | 11.79 | 15.5 |
| 4.3 | 5.81 | 3.70 | 5.55 | -0.02 | 0.07 | 0.32 | 0.61 | 2.03 | 0.96 | 0.02 | -0.07 | 0.14 | 2.256 | 0.266 | 11.60 | 15.8 |
| 4.4 | 6.24 | 3.53 | 5.72 | -0.07 | 0.17 | 0.15 | 0.89 | 2.53 | 1.04 | -0.02 | -0.10 | 0.34 | 2.295 | 0.324 | 14.45 | 16.9 |
| 4.5 | 6.14 | 3.05 | 5.72 | -0.02 | 0.22 | -0.15 | 1.32 | 2.04 | 1.16 | -0.04 | -0.05 | 0.25 | 2.254 | 0.334 | 15.23 | 16.1 |
| 4.6 | 6.01 | 3.69 | 5.83 | -0.03 | 0.25 | -0.16 | 1.21 | 1.52 | 1.23 | 0.01 | -0.06 | 0.04 | 2.293 | 0.288 | 13.42 | 16.0 |
| 4.7 | 6.53 | 4.21 | 5.89 | -0.07 | 0.40 | -0.08 | 1.01 | 1.78 | 1.30 | 0.00 | -0.01 | -0.02 | 2.372 | 0.287 | 13.69 | 17.2 |
| 4.8 | 7.44 | 4.59 | 6.10 | -0.07 | 0.51 | -0.05 | 1.66 | 2.07 | 1.46 | -0.03 | 0.21 | 0.00 | 2.483 | 0.349 | 16.96 | 18.9 |
| 4.9 | 7.28 | 4.73 | 6.07 | -0.06 | 0.38 | -0.09 | 3.28 | 2.68 | 1.76 | -0.05 | 0.60 | -0.07 | 2.508 | 0.513 | 25.48 | 20.2 |
| 5.0 | 5.90 | 4.43 | 6.02 | -0.05 | -0.14 | 0.00 | 3.62 | 2.96 | 1.77 | -0.08 | 0.65 | -0.08 | 2.405 | 0.579 | 29.37 | 19.7 |
| 5.1 | 5.58 | 4.52 | 6.25 | 0.03 | -0.34 | 0.01 | 2.92 | 3.07 | 1.86 | -0.08 | 0.22 | -0.09 | 2.398 | 0.546 | 28.23 | 19.3 |
| 5.2 | 6.05 | 4.45 | 6.37 | -0.03 | -0.08 | 0.05 | 3.07 | 3.63 | 2.23 | 0.02 | 0.06 | -0.05 | 2.448 | 0.608 | 32.04 | 20.5 |
| 5.3 | 5.70 | 3.71 | 6.30 | -0.11 | -0.09 | 0.03 | 3.72 | 3.93 | 2.51 | -0.13 | 0.19 | -0.10 | 2.395 | 0.707 | 37.97 | 20.9 |
| 5.4 | 5.14 | 3.31 | 6.31 | 0.07 | -0.17 | 0.19 | 3.47 | 3.37 | 2.77 | -0.19 | 0.06 | -0.07 | 2.324 | 0.690 | 37.74 | 19.7 |
| 5.5 | 5.32 | 3.56 | 6.16 | 0.17 | -0.05 | 0.13 | 3.35 | 3.14 | 3.10 | -0.12 | -0.04 | 0.13 | 2.341 | 0.683 | 38.08 | 19.6 |
| 5.6 | 5.33 | 3.60 | 5.99 | 0.25 | 0.07 | -0.01 | 3.54 | 3.28 | 3.25 | 0.04 | 0.05 | 0.09 | 2.342 | 0.717 | 40.68 | 19.9 |
| 5.7 | 5.27 | 3.51 | 5.90 | 0.13 | -0.01 | -0.03 | 3.76 | 3.16 | 3.38 | 0.22 | 0.18 | 0.03 | 2.331 | 0.736 | 42.53 | 19.9 |
| 5.8 | 5.16 | 3.75 | 5.97 | -0.11 | -0.14 | 0.03 | 4.06 | 3.17 | 3.68 | 0.19 | 0.12 | -0.07 | 2.357 | 0.772 | 45.36 | 20.5 |
| 5.9 | 4.64 | 3.72 | 5.54 | -0.12 | -0.13 | 0.20 | 4.34 | 3.41 | 4.19 | -0.04 | -0.01 | 0.04 | 2.317 | 0.859 | 51.37 | 21.0 |
| 6.0 | 4.28 | 3.67 | 5.04 | 0.08 | -0.10 | 0.08 | 4.03 | 3.45 | 4.06 | -0.01 | -0.05 | 0.27 | 2.250 | 0.855 | 51.98 | 20.3 |
| 6.1 | 4.33 | 3.67 | 4.93 | -0.04 | -0.03 | -0.11 | 3.79 | 3.61 | 3.96 | 0.14 | -0.20 | 0.19 | 2.241 | 0.844 | 52.21 | 20.1 |
| 6.2 | 4.67 | 3.67 | 4.80 | -0.07 | 0.26 | -0.14 | 3.96 | 3.81 | 3.96 | 0.03 | -0.18 | 0.17 | 2.264 | 0.864 | 54.29 | 20.6 |
| 6.3 | 4.43 | 3.24 | 4.79 | -0.07 | 0.32 | -0.31 | 4.55 | 4.34 | 3.86 | 0.02 | 0.11 | 0.07 | 2.247 | 0.946 | 60.40 | 21.6 |
| 6.4 | 3.94 | 2.36 | 4.85 | 0.01 | 0.23 | -0.23 | 4.69 | 3.92 | 4.10 | -0.05 | 0.25 | -0.18 | 2.162 | 0.979 | 63.51 | 21.4 |
| 6.5 | 3.40 | 2.47 | 4.62 | 0.06 | 0.02 | -0.06 | 4.65 | 3.16 | 4.23 | 0.12 | 0.39 | -0.18 | 2.100 | 0.955 | 62.92 | 20.2 |
| 6.6 | 3.18 | 2.91 | 4.52 | -0.09 | -0.23 | -0.05 | 4.21 | 2.95 | 4.33 | 0.16 | 0.17 | -0.17 | 2.092 | 0.915 | 61.20 | 19.5 |
| 6.7 | 3.28 | 3.15 | 4.31 | -0.19 | -0.09 | 0.12 | 4.17 | 3.16 | 4.53 | 0.10 | -0.14 | -0.17 | 2.111 | 0.936 | 63.59 | 19.9 |
| 6.8 | 3.06 | 3.09 | 3.92 | -0.19 | 0.28 | 0.08 | 4.18 | 3.22 | 4.54 | -0.02 | -0.09 | 0.02 | 2.069 | 0.962 | 66.29 | 19.9 |
| 6.9 | 2.99 | 3.19 | 3.73 | -0.17 | 0.34 | 0.00 | 3.99 | 3.23 | 4.36 | -0.04 | 0.27 | -0.03 | 2.047 | 0.943 | 65.95 | 19.5 |
| 7.0 | 3.00 | 3.21 | 3.63 | -0.20 | 0.11 | 0.03 | 4.00 | 3.41 | 4.28 | -0.12 | 0.44 | -0.08 | 2.047 | 0.952 | 67.55 | 19.6 |
| 7.1 | 2.90 | 3.04 | 3.57 | -0.08 | -0.07 | 0.09 | 4.01 | 3.49 | 4.19 | -0.20 | 0.38 | -0.08 | 2.024 | 0.963 | 69.28 | 19.6 |
| 7.2 | 2.92 | 3.02 | 3.56 | -0.02 | -0.09 | 0.17 | 4.01 | 3.36 | 4.16 | -0.12 | 0.29 | -0.02 | 2.018 | 0.952 | 69.48 | 19.4 |
| 7.3 | 2.75 | 3.07 | 3.54 | -0.03 | -0.07 | 0.12 | 4.31 | 3.45 | 4.14 | -0.16 | 0.36 | 0.11 | 2.021 | 0.982 | 72.63 | 19.9 |
| 7.4 | 2.29 | 3.10 | 3.63 | 0.05 | -0.26 | 0.04 | 4.31 | 3.48 | 4.19 | -0.14 | 0.38 | 0.08 | 2.001 | 0.998 | 74.85 | 20.2 |
| 7.5 | 1.88 | 2.97 | 3.60 | 0.07 | -0.35 | 0.05 | 4.05 | 3.74 | 4.54 | -0.11 | 0.24 | 0.09 | 1.975 | 1.041 | 79.14 | 20.8 |
| 7.6 | 1.82 | 2.64 | 3.09 | 0.10 | -0.33 | 0.02 | 3.60 | 3.56 | 4.71 | 0.00 | 0.10 | 0.13 | 1.898 | 1.042 | 80.30 | 20.0 |
| 7.7 | 1.90 | 2.76 | 2.83 | -0.04 | -0.21 | -0.06 | 3.44 | 3.36 | 4.38 | 0.02 | 0.09 | 0.14 | 1.869 | 0.997 | 77.80 | 19.0 |
| 7.8 | 1.86 | 2.79 | 2.95 | -0.03 | -0.31 | -0.05 | 3.30 | 3.37 | 4.20 | -0.10 | 0.17 | 0.09 | 1.864 | 0.971 | 76.80 | 18.6 |
| 7.9 | 1.89 | 2.84 | 3.05 | 0.04 | -0.40 | -0.11 | 3.08 | 3.26 | 4.42 | -0.06 | 0.02 | 0.14 | 1.873 | 0.957 | 76.64 | 18.3 |
| 8.0 | 2.04 | 3.09 | 2.74 | 0.01 | -0.29 | -0.19 | 2.95 | 3.27 | 4.63 | -0.06 | -0.08 | 0.05 | 1.883 | 0.960 | 77.81 | 18.4 |
| 8.1 | 2.14 | 3.14 | 2.42 | 0.05 | -0.27 | -0.16 | 2.95 | 3.58 | 4.51 | -0.07 | -0.05 | -0.05 | 1.878 | 0.980 | 80.45 | 18.7 |
| 8.2 | 2.20 | 2.93 | 2.36 | 0.08 | -0.29 | -0.09 | 2.96 | 3.57 | 4.31 | -0.02 | -0.13 | -0.04 | 1.856 | 0.973 | 80.90 | 18.4 |
| 8.3 | 2.19 | 3.16 | 2.34 | 0.01 | -0.24 | -0.11 | 2.95 | 3.43 | 4.39 | 0.03 | -0.19 | -0.06 | 1.867 | 0.962 | 80.91 | 18.4 |
| 8.4 | 2.23 | 3.52 | 2.03 | -0.03 | -0.12 | -0.02 | 2.88 | 3.89 | 4.41 | -0.04 | -0.27 | -0.09 | 1.888 | 0.986 | 83.98 | 19.0 |
| 8.5 | 2.39 | 3.11 | 1.87 | 0.03 | 0.00 | -0.05 | 2.88 | 4.54 | 4.08 | -0.08 | -0.16 | 0.01 | 1.872 | 1.024 | 88.21 | 19.4 |
| 8.6 | 2.47 | 2.40 | 1.99 | 0.07 | -0.03 | -0.09 | 3.14 | 4.59 | 4.01 | -0.05 | -0.09 | -0.06 | 1.847 | 1.060 | 92.36 | 19.9 |
| 8.7 | 2.16 | 1.94 | 1.92 | 0.07 | -0.11 | -0.06 | 3.34 | 3.95 | 4.01 | 0.01 | -0.03 | -0.05 | 1.771 | 1.063 | 93.77 | 19.6 |
| 8.8 | 1.93 | 2.41 | 1.84 | 0.01 | -0.17 | -0.05 | 3.05 | 3.43 | 4.01 | 0.00 | -0.22 | -0.07 | 1.749 | 1.000 | 89.19 | 18.2 |
| 8.9 | 2.12 | 2.90 | 1.68 | 0.04 | 0.07 | -0.05 | 2.91 | 3.67 | 3.97 | -0.03 | -0.24 | -0.03 | 1.789 | 0.983 | 88.67 | 18.3 |
| 9.0 | 2.16 | 2.97 | 1.54 | 0.07 | 0.06 | -0.10 | 3.00 | 4.13 | 3.83 | 0.02 | -0.04 | -0.03 | 1.803 | 1.013 | 92.39 | 19.0 |
| 9.1 | 2.16 | 2.68 | 1.46 | -0.02 | -0.05 | -0.15 | 3.04 | 4.54 | 3.68 | 0.08 | -0.09 | -0.13 | 1.789 | 1.049 | 96.73 | 19.4 |
| 9.2 | 2.10 | 2.15 | 1.45 | -0.08 | 0.00 | -0.02 | 3.12 | 4.50 | 3.39 | -0.06 | -0.17 | -0.27 | 1.736 | 1.057 | 98.52 | 19.2 |
| 9.3 | 1.95 | 2.23 | 1.67 | 0.04 | 0.11 | 0.19 | 3.13 | 4.10 | 3.26 | -0.10 | -0.15 | -0.14 | 1.726 | 1.013 | 95.53 | 18.3 |
| 9.4 | 1.86 | 2.51 | 1.80 | 0.08 | 0.10 | 0.11 | 2.97 | 4.57 | 3.36 | -0.03 | -0.03 | 0.08 | 1.766 | 1.030 | 98.11 | 18.8 |
| 9.5 | 1.99 | 1.73 | 1.73 | 0.07 | 0.05 | -0.07 | 2.90 | 4.90 | 3.40 | -0.02 | -0.09 | 0.04 | 1.728 | 1.081 | 104.09 | 19.5 |
| 9.6 | 1.98 | 1.32 | 1.72 | 0.07 | 0.13 | -0.06 | 3.06 | 4.27 | 3.35 | 0.02 | -0.06 | -0.04 | 1.675 | 1.064 | 103.50 | 19.2 |
| 9.7 | 1.80 | 1.56 | 1.76 | 0.02 | 0.10 | -0.06 | 3.01 | 3.91 | 3.27 | 0.02 | 0.00 | -0.06 | 1.660 | 1.022 | 100.51 | 18.2 |
| 9.8 | 1.81 | 1.82 | 1.93 | 0.06 | 0.07 | 0.00 | 2.91 | 3.85 | 3.33 | -0.06 | -0.03 | -0.07 | 1.687 | 0.997 | 99.00 | 17.8 |
| 9.9 | 1.80 | 2.01 | 1.84 | 0.16 | 0.17 | -0.07 | 2.87 | 4.01 | 3.45 | 0.05 | -0.10 | 0.00 | 1.705 | 1.011 | 101.41 | 18.1 |
| 10.0 | 1.83 | 2.08 | 1.96 | 0.06 | 0.32 | -0.13 | 2.79 | 4.24 | 3.43 | 0.14 | 0.08 | -0.17 | 1.725 | 1.011 | 102.42 | 18.2 |
| 10.1 | 1.88 | 1.97 | 1.92 | -0.03 | 0.16 | 0.05 | 2.82 | 4.60 | 3.74 | 0.13 | 0.30 | -0.21 | 1.748 | 1.064 | 108.92 | 19.2 |
| 10.2 | 1.84 | 1.53 | 1.70 | -0.07 | -0.06 | 0.12 | 2.81 | 4.75 | 3.78 | 0.04 | 0.18 | -0.11 | 1.707 | 1.107 | 114.40 | 20.0 |
| 10.3 | 1.85 | 1.36 | 1.61 | -0.03 | 0.07 | 0.05 | 2.74 | 4.51 | 3.77 | 0.03 | 0.06 | 0.00 | 1.677 | 1.096 | 114.38 | 19.7 |
| 10.4 | 1.98 | 1.38 | 1.48 | -0.06 | 0.13 | 0.00 | 2.71 | 4.63 | 3.83 | 0.01 | 0.23 | -0.12 | 1.683 | 1.106 | 116.55 | 19.9 |
| 10.5 | 2.08 | 1.11 | 1.42 | 0.00 | -0.02 | 0.10 | 2.79 | 4.72 | 3.75 | -0.01 | 0.30 | -0.07 | 1.672 | 1.123 | 119.48 | 20.3 |
| 10.6 | 2.10 | 0.89 | 1.38 | -0.02 | -0.07 | 0.06 | 2.94 | 4.65 | 3.91 | 0.03 | 0.28 | -0.08 | 1.667 | 1.150 | 123.58 | 21.0 |
| 10.7 | 2.01 | 0.75 | 1.04 | -0.03 | -0.18 | 0.18 | 2.96 | 4.55 | 4.03 | -0.02 | 0.34 | -0.01 | 1.631 | 1.180 | 127.98 | 21.7 |
| 10.8 | 2.14 | 0.64 | 0.69 | 0.05 | -0.35 | 0.02 | 2.94 | 4.55 | 3.71 | -0.02 | 0.20 | 0.15 | 1.592 | 1.173 | 128.45 | 21.8 |
| 10.9 | 2.31 | 0.44 | 0.85 | 0.02 | -0.33 | -0.16 | 3.19 | 4.54 | 3.40 | 0.08 | 0.05 | 0.03 | 1.597 | 1.161 | 128.25 | 21.7 |
| 11.0 | 2.21 | 0.20 | 0.95 | -0.09 | -0.25 | -0.10 | 3.60 | 4.47 | 3.46 | 0.05 | -0.03 | -0.18 | 1.602 | 1.201 | 133.86 | 22.6 |
| 11.1 | 1.87 | -0.04 | 0.96 | -0.06 | -0.20 | 0.02 | 3.90 | 4.29 | 3.51 | -0.05 | 0.02 | -0.13 | 1.571 | 1.241 | 139.57 | 23.4 |
| 11.2 | 1.31 | -0.15 | 0.83 | -0.01 | -0.32 | -0.04 | 3.90 | 4.05 | 3.63 | -0.02 | 0.01 | -0.14 | 1.513 | 1.275 | 144.71 | 24.2 |
| 11.5 | 1.00 | -0.12 | 0.54 | 0.01 | -0.07 | 0.32 | 3.34 | 3.47 | 3.58 | -0.04 | -0.25 | 0.02 | 1.409 | 1.230 | 143.39 | 23.3 |
| 12.0 | 0.85 | -0.13 | 0.11 | -0.05 | 0.02 | 0.02 | 2.89 | 2.97 | 2.95 | 0.06 | 0.01 | -0.08 | 1.270 | 1.156 | 140.63 | 22.0 |
| 12.5 | 0.56 | -0.34 | 0.13 | -0.03 | -0.09 | 0.12 | 3.15 | 3.14 | 2.48 | -0.04 | -0.13 | -0.07 | 1.233 | 1.185 | 150.09 | 23.0 |
| 13.0 | 0.44 | -0.18 | 0.02 | 0.03 | -0.01 | 0.11 | 2.36 | 2.43 | 2.04 | -0.06 | -0.03 | 0.08 | 1.089 | 1.046 | 137.76 | 20.4 |
| 13.5 | 0.32 | -0.48 | 0.13 | 0.01 | -0.03 | 0.01 | 2.11 | 2.19 | 1.90 | -0.03 | 0.05 | 0.00 | 1.014 | 1.019 | 139.48 | 20.6 |
| 14.0 | 0.43 | -0.20 | 0.32 | 0.02 | -0.07 | -0.02 | 2.15 | 1.77 | 1.51 | 0.04 | -0.08 | 0.00 | 1.001 | 0.905 | 128.41 | 17.4 |
| 14.5 | 0.28 | -0.18 | 0.56 | -0.02 | -0.06 | 0.08 | 1.84 | 1.63 | 1.44 | 0.00 | -0.12 | 0.00 | 0.967 | 0.846 | 124.27 | 16.1 |
| 15.0 | 0.49 | 0.02 | 0.82 | 0.03 | 0.06 | -0.06 | 1.87 | 1.47 | 1.51 | 0.01 | -0.22 | 0.03 | 1.029 | 0.784 | 119.17 | 13.7 |
| 15.5 | 0.48 | 0.24 | 0.91 | 0.02 | 0.19 | -0.03 | 1.69 | 1.35 | 1.63 | 0.01 | -0.17 | -0.01 | 1.047 | 0.744 | 116.89 | 12.3 |
| 16.0 | 0.39 | 0.48 | 0.89 | -0.02 | 0.14 | 0.02 | 1.63 | 1.49 | 1.90 | -0.03 | -0.08 | 0.02 | 1.086 | 0.771 | 125.07 | 12.5 |
| 16.5 | 0.52 | 0.24 | 0.37 | -0.03 | 0.25 | -0.01 | 1.49 | 1.63 | 2.05 | 0.04 | 0.14 | -0.05 | 1.034 | 0.832 | 139.15 | 14.5 |
| 17.0 | 0.57 | 0.11 | 0.19 | -0.01 | 0.02 | 0.04 | 1.36 | 1.42 | 1.74 | 0.00 | 0.03 | -0.01 | 0.956 | 0.790 | 136.11 | 14.3 |
| 17.5 | 0.59 | 0.26 | 0.17 | 0.00 | 0.02 | -0.02 | 1.51 | 1.34 | 1.50 | 0.00 | 0.05 | -0.02 | 0.956 | 0.758 | 134.45 | 13.4 |
| 18.0 | 0.56 | 0.11 | 0.28 | -0.01 | 0.12 | 0.03 | 1.36 | 1.26 | 1.27 | -0.05 | 0.00 | -0.01 | 0.910 | 0.713 | 130.14 | 12.8 |
| 18.5 | 0.56 | 0.27 | 0.43 | -0.01 | 0.12 | -0.03 | 1.38 | 1.08 | 1.33 | 0.02 | 0.07 | 0.02 | 0.936 | 0.676 | 126.69 | 11.3 |
| 19.0 | 0.48 | 0.38 | 0.40 | 0.00 | 0.08 | 0.00 | 1.29 | 1.10 | 1.38 | 0.00 | 0.15 | 0.04 | 0.935 | 0.672 | 129.45 | 11.0 |
| 19.5 | 0.50 | 0.43 | 0.31 | 0.00 | 0.02 | -0.04 | 1.30 | 1.24 | 1.33 | 0.10 | 0.12 | 0.00 | 0.940 | 0.687 | 135.82 | 11.2 |
| 20.0 | 0.58 | 0.31 | 0.28 | -0.01 | -0.03 | -0.02 | 1.24 | 1.26 | 1.26 | -0.01 | 0.11 | -0.05 | 0.922 | 0.678 | 137.53 | 11.3 |
| 20.5 | 0.50 | 0.29 | 0.28 | -0.05 | -0.09 | -0.02 | 1.27 | 1.15 | 1.17 | -0.01 | 0.09 | 0.02 | 0.895 | 0.669 | 139.08 | 11.5 |
| 21.0 | 0.44 | 0.25 | 0.30 | 0.01 | -0.04 | 0.05 | 1.19 | 1.09 | 1.11 | 0.00 | 0.06 | -0.01 | 0.868 | 0.650 | 138.40 | 11.3 |
| 21.5 | 0.44 | 0.28 | 0.31 | -0.02 | -0.04 | 0.02 | 1.18 | 0.99 | 1.08 | -0.02 | 0.11 | 0.05 | 0.861 | 0.629 | 137.13 | 10.8 |
| 22.0 | 0.46 | 0.42 | 0.29 | 0.00 | -0.11 | 0.01 | 1.12 | 1.05 | 1.01 | 0.00 | 0.02 | 0.02 | 0.871 | 0.608 | 135.49 | 10.1 |
| 22.5 | 0.53 | 0.32 | 0.43 | -0.02 | -0.05 | -0.01 | 1.21 | 1.05 | 1.03 | 0.00 | -0.02 | 0.04 | 0.896 | 0.612 | 139.65 | 9.8 |
| 23.0 | 0.42 | 0.26 | 0.40 | 0.00 | 0.00 | -0.04 | 1.31 | 1.05 | 1.07 | -0.01 | -0.02 | 0.03 | 0.882 | 0.648 | 151.14 | 11.0 |
| 23.5 | 0.27 | 0.28 | 0.20 | 0.00 | -0.02 | -0.01 | 1.20 | 0.91 | 1.08 | -0.01 | -0.03 | -0.02 | 0.819 | 0.648 | 154.41 | 12.2 |
| 24.0 | 0.17 | 0.19 | 0.18 | 0.01 | -0.02 | -0.01 | 1.08 | 0.93 | 0.96 | -0.01 | 0.00 | 0.00 | 0.771 | 0.643 | 156.31 | 13.1 |
| 24.5 | 0.07 | 0.21 | 0.21 | -0.01 | -0.01 | 0.01 | 1.06 | 0.90 | 0.90 | -0.01 | 0.05 | 0.00 | 0.752 | 0.634 | 157.54 | 13.3 |
| 25.0 | 0.03 | 0.14 | 0.11 | 0.03 | 0.01 | 0.00 | 0.95 | 0.80 | 0.81 | 0.01 | 0.01 | 0.00 | 0.689 | 0.619 | 156.72 | 14.8 |

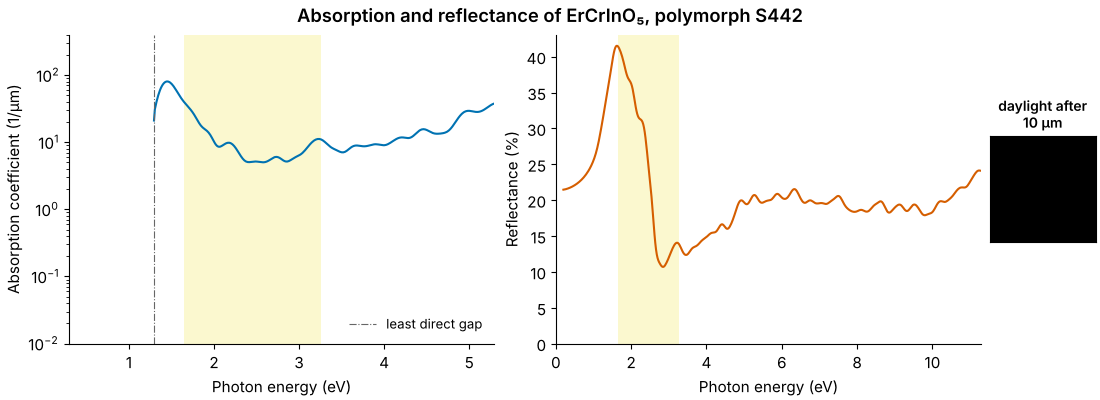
The absorption coefficient of the mean permittivity (left), and the reflectance face on as a mean over polarisations, smoothed by 0.05 eV (middle), moved up by 0.97 eV to HSE06's gap. Yellow marks the visible range. The square is the colour of daylight after 10 µm of the crystal, with no loss to reflection.

Daylight that has passed 10 µm of the crystal has the CIELAB coordinates L* 0, a* 0, b* 0, which is black. With no shift it has L* 0, a* 0, b* 0, which is black. Daylight and the eye are the CIE's standards, D65 and the observer of 1931.

These are the most prominent peaks of the mean ε₂ between bands below 11 eV, after smoothing by 0.1 eV. The shares are those of the transitions within 0.25 eV of each, by the shells on which they start and end.

| Energy (eV) | ε₂ | Largest shares |
| --- | --- | --- |
| 1.40 | 28.04 | many pairs of shells |
| 3.22 | 1.20 | O p → Cr d 42%, Cr d → Cr d 21% and O p → O p 14% |
| 6.36 | 4.15 | O p → Cr d 53% and O p → O p 12% |

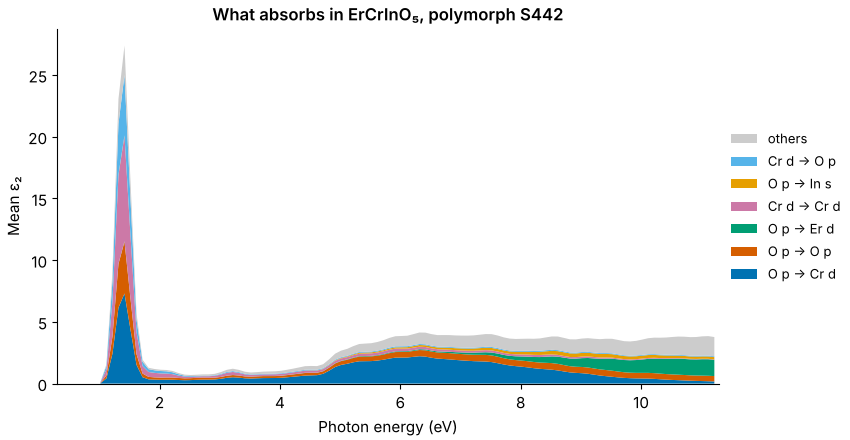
The mean ε₂, moved up by 0.97 eV to HSE06's gap, smoothed by 0.1 eV and split by the shells on which its transitions start and end. The shares are those at the coarser mesh's points, by the states' weights in the atoms' spheres.

#### Energy loss and films

A fast electron loses energy in proportion to −Im(1/ε), which peaks at a plasmon, where ε₁ passes through zero. A peak at which ε₁ stays far from zero comes from transitions between bands, and the main plasmon can lie above the range shown. Local fields, which are left out, move such peaks, and transitions above 30 eV count here only by their static part. The curve is highest near the end of its range, and isn't reliable there, since local fields can damp such a rise strongly and the calculated bands are running out.

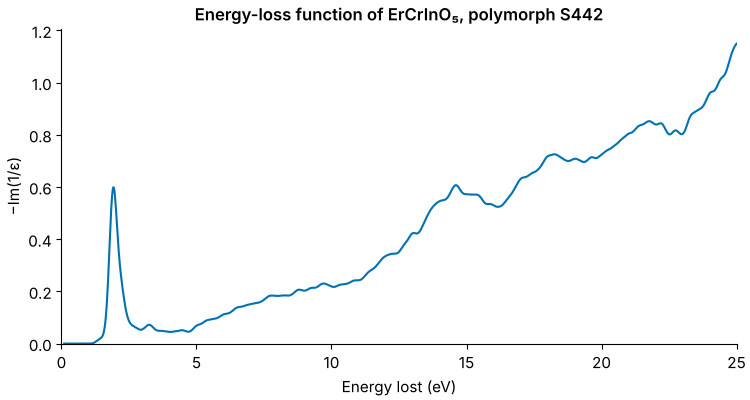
The loss function of the mean permittivity, as fast electrons would see it at small angles, moved up by 0.97 eV to HSE06's gap, smoothed by 0.1 eV.

| Peak (eV) | −Im(1/ε) | ε₁ there | ε₂ there |
| --- | --- | --- | --- |
| 1.92 | 0.60 | 0.17 | 1.29 |

A free-standing film of thickness d passes the share |(1 − r²) e^(iδ) / (1 − r² e^(2iδ))|² of the light, with r = (√ε − 1)/(√ε + 1) and δ = 2π √ε d/λ. The table gives it in %, for the mean permittivity.

| Wavelength (nm) | 50 nm | 200 nm | 1000 nm |
| --- | --- | --- | --- |
| 193 | 3.1 | 0.0 | 0.0 |
| 248 | 17.3 | 0.2 | 0.0 |
| 355 | 48.5 | 18.4 | 0.1 |
| 405 | 46.2 | 18.8 | 0.0 |
| 486 | 60.4 | 29.7 | 0.6 |
| 589 | 59.1 | 16.4 | 0.0 |
| 656 | 54.0 | 6.0 | 0.0 |
| 1064 | 16.5 | 34.2 | 91.6 |
| 1550 | 51.3 | 73.3 | 34.0 |
| 2500 | 77.7 | 33.8 | 33.8 |

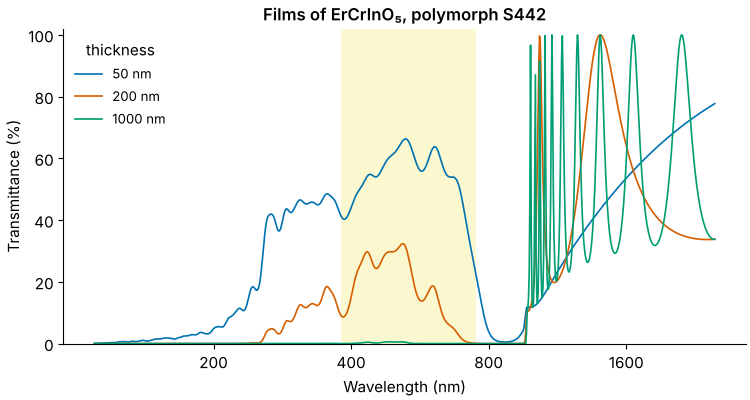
The transmittance of free-standing films of fine grains, with their interference fringes, moved up by 0.97 eV to HSE06's gap. Yellow marks the visible range.

#### Refractive index

Under the gap the principal indices are the roots of the tensor's eigenvalues, and the birefringence is the greatest less the least. The lattice's part, which lowers the index in the infrared, is left out.

| Wavelength (nm) | Least | Middle | Greatest | Mean | Birefringence |
| --- | --- | --- | --- | --- | --- |
| 1064 | 2.127 | 2.222 | 7.659 | 4.003 | 5.532 |
| 1550 | 2.100 | 2.160 | 5.017 | 3.092 | 2.917 |
| 2500 | 2.090 | 2.142 | 4.502 | 2.911 | 2.412 |
| 5000 | 2.086 | 2.135 | 4.325 | 2.849 | 2.239 |

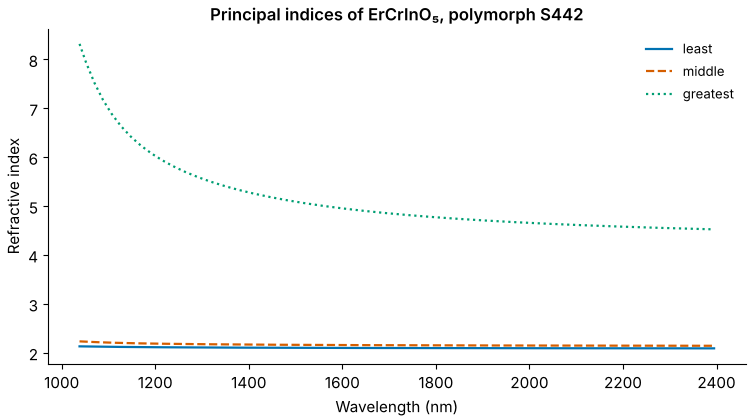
The three principal refractive indices where the crystal doesn't absorb by direct transitions, moved up by 0.97 eV to HSE06's gap. The lattice's part is left out.

Up to 0.97 eV the mean permittivity fits Sellmeier's form n² = 4.5452 + 4.5067 λ²/(λ² − 0.82721), with λ in µm, and misses by 2.4e-03 as a root mean square. From it come the group index, n − λ dn/dλ, and the dispersion of the group velocity, λ³/(2πc²) d²n/dλ². The lattice's part, which turns the dispersion negative in the infrared, is left out.

| Wavelength (nm) | Index | Group index | Dispersion (fs²/mm) |
| --- | --- | --- | --- |
| 1550 | 3.379 | 4.447 | 14027 |
| 2500 | 3.121 | 3.375 | 3966 |

#### As a solar absorber

A film of thickness d with a mirror behind it absorbs the share 1 − exp(−2αd) of each energy in the standard spectrum AM1.5G (ASTM G173, 1000 W/m²), which gives its short-circuit current J. Its dark current is taken as the emission of a perfect absorber with its gap of 1.2943 eV, without spin–orbit coupling, at 300 K: J₀ = 2πq (kT)³ (x² + 2x + 2) exp(−x)/(h³c²) = 1.29e-16 mA/cm², with q the electron's charge and x the gap over kT. So a weak edge lowers the current, and isn't allowed to raise the open-circuit voltage, V = kT ln(J/J₀ + 1)/q. The efficiency is the greatest power on the diode's curve, J × V × the fill factor, over the sunlight's. All the sunlight above the gap would give 36.0 mA/cm² and 33.1%, which is Shockley and Queisser's limit. Defects, reflection and transport are left out.

| Thickness (nm) | J (mA/cm²) | Share of the light above the gap (%) | V (V) | Fill factor | Efficiency (%) |
| --- | --- | --- | --- | --- | --- |
| 50 | 27.34 | 76 | 1.031 | 0.885 | 24.9 |
| 100 | 32.00 | 89 | 1.035 | 0.885 | 29.3 |
| 200 | 34.90 | 97 | 1.038 | 0.885 | 32.1 |
| 500 | 35.94 | 100 | 1.038 | 0.886 | 33.0 |
| 1000 | 35.97 | 100 | 1.038 | 0.886 | 33.1 |
| 2000 | 35.97 | 100 | 1.038 | 0.886 | 33.1 |
| 5000 | 35.97 | 100 | 1.038 | 0.886 | 33.1 |

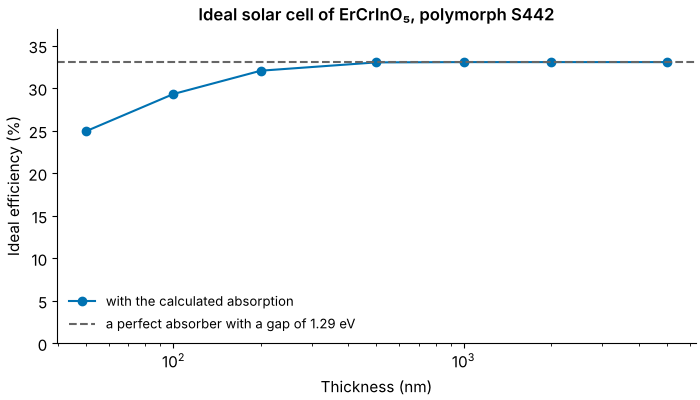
An ideal solar cell's efficiency against the film's thickness, with two passes of the light and a perfect absorber's dark current.

#### Error bars

Each value was found again from the coarser mesh's spectrum, and with the gap raised by its own error bar. Its error bar is the root of the sum of the two changes' squares. That covers the sampling of the Brillouin zone alone. The last column has each value with r²SCAN+rVV10+U's own gap. Neither covers excitons, local fields or the lattice's motion.

|  | Finer mesh | Coarser mesh | Gap raised by its error bar | ± | With no shift |
| --- | --- | --- | --- | --- | --- |
| Mean electronic permittivity after the shift | 9.049 | 4.738 | 9.003 | 4.311 | 19.977 |
| Least principal permittivity | 4.344 | 4.300 | 4.338 | 0.044 | 4.922 |
| Greatest principal permittivity | 18.252 | 5.544 | 18.128 | 12.709 | 49.643 |
| Mean index at 1064 nm | 4.0028 | 2.2432 | 3.9176 | 1.7617 | – |
| Birefringence at 1064 nm without local fields | 5.5318 | 0.3892 | 5.2866 | 5.1484 | – |
| Energy at which absorption first reaches 1 per µm (eV) | 1.294 | 1.662 | 1.306 | 0.368 | 0.327 |
| Absorption 0.5 eV above the least direct gap (1/µm) | 22.45 | 10.03 | 22.64 | 12.42 | 4.90 |
| Absorption 1 eV above the least direct gap (1/µm) | 6.84 | 2.34 | 6.89 | 4.50 | 3.13 |
| Ideal solar efficiency of a 500 nm film (%) | 33.03 | 21.58 | 33.19 | 11.46 | 6.09 |
| Ideal solar efficiency of a 2 µm film (%) | 33.07 | 23.19 | 33.22 | 9.88 | 6.28 |
| Solar limit of a perfect absorber with the same gap (%) | 33.06 | 33.06 | 33.21 | 0.15 | 6.27 |
| Reflectance at 589 nm (%) | 33.25 | 11.98 | 33.82 | 21.28 | 15.14 |

The error bar of HSE06's gaps is the 0.0121 eV between its two meshes, and covers the mesh alone.

#### Limits

The shift rests on HSE06. Another hybrid can give another gap, which the error bars don't cover.

Local fields differ between the axes, so they can change the birefringence by far more than its error bar here. A self-consistent response to a field includes them, and this spectrum doesn't.

Gaussians at a few k-points give the absorption just above the edge as separate bumps, and what they spill under the least direct gap is cut from ε₂ but kept in ε₁. So the onset and any thin film's efficiency are rough.

Transitions within an open shell (d–d or f–f), which are weak but can set a crystal's colour, aren't described by independent electrons. Nor are the multiplets and the pull of a hole left in such a shell, so an edge that starts on one is rough.



Further known sources of error: the limited number of empty bands.

## Carrier masses of ErCrInO5 (S442)

The bands are VASP's, in r²SCAN, with a Hubbard U where the polymorph has one.

The values are those of state S442, which stands for the polymorph.

### The bands

The cell, in Å, is the one relaxed in r²SCAN+rVV10, with 32 atoms. Tensors below are in its Cartesian frame, directions in square brackets are the nearest short multiples of its vectors, within 8°, and k-points are fractions of its reciprocal vectors.

```
    6.3271    -0.0030     0.0038
    0.0374     6.9683     0.0020
    0.1425     3.4393     8.5557
```

The density was found in r²SCAN+U without spin–orbit coupling, in VASP, with plane waves to 500 eV on a 4×4×3 mesh. rVV10, which serves the forces, is left out. U − J is 1.8 eV on Cr d, as fixed by matching half of HSE06's gap in this compound. The moments were started parallel, which needn't be the lowest order, and the cell ended with 8.0 μB. That state is kept at every temperature. That parts the two spins' edges by 582 meV for holes and over 1.2 eV for electrons. Once heat disorders the moments both spins would count alike, which can double a band's effective density of states and add up to (k/e) ln 2 to the size of its Seebeck coefficient.

VASP printed these iterations, with the energy, its change and the residuals:

```
       N       E                     dE             d eps       ncg     rms          rms(c)
DAV:   1     0.816488093228E+04    0.81649E+04   -0.67403E+04 28048   0.521E+03
DAV:   2     0.330631564393E+04   -0.48586E+04   -0.43708E+04 23814   0.189E+03
DAV:   3     0.797434841716E+03   -0.25089E+04   -0.23726E+04 29644   0.975E+02
DAV:   4    -0.135470645642E+03   -0.93291E+03   -0.85671E+03 33712   0.716E+02
DAV:   5    -0.446766299510E+03   -0.31130E+03   -0.29219E+03 31592   0.535E+02
DAV:   6    -0.573919107625E+03   -0.12715E+03   -0.12166E+03 34528   0.341E+02    0.112E+02
DAV:   7    -0.475577510799E+03    0.98342E+02   -0.47636E+02 32256   0.258E+02    0.641E+01
DAV:   8    -0.482598626462E+03   -0.70211E+01   -0.18307E+02 34528   0.123E+02    0.425E+01
DAV:   9    -0.487083709577E+03   -0.44851E+01   -0.64448E+01 34472   0.796E+01    0.312E+01
DAV:  10    -0.489389232944E+03   -0.23055E+01   -0.33930E+01 34512   0.543E+01    0.190E+01
DAV:  11    -0.491233403515E+03   -0.18442E+01   -0.14702E+01 34344   0.374E+01    0.118E+01
DAV:  12    -0.491495863801E+03   -0.26246E+00   -0.56385E+00 34424   0.234E+01    0.652E+00
DAV:  13    -0.491570416867E+03   -0.74553E-01   -0.29509E+00 34520   0.146E+01    0.491E+00
DAV:  14    -0.491704548213E+03   -0.13413E+00   -0.15143E+00 34408   0.866E+00    0.272E+00
DAV:  15    -0.491771414373E+03   -0.66866E-01   -0.67116E-01 33544   0.693E+00    0.855E-01
DAV:  16    -0.491799702770E+03   -0.28288E-01   -0.30445E-01 34112   0.346E+00    0.486E-01
DAV:  17    -0.491812405349E+03   -0.12703E-01   -0.14746E-01 33224   0.228E+00    0.326E-01
DAV:  18    -0.491819639740E+03   -0.72344E-02   -0.76370E-02 31568   0.150E+00    0.224E-01
DAV:  19    -0.491823984431E+03   -0.43447E-02   -0.38781E-02 33248   0.120E+00    0.154E-01
DAV:  20    -0.491826345026E+03   -0.23606E-02   -0.19691E-02 25488   0.858E-01    0.120E-01
DAV:  21    -0.491827623396E+03   -0.12784E-02   -0.10759E-02 26768   0.759E-01    0.665E-02
DAV:  22    -0.491828250510E+03   -0.62711E-03   -0.57137E-03 29328   0.476E-01    0.583E-02
DAV:  23    -0.491828526225E+03   -0.27571E-03   -0.26473E-03 20824   0.316E-01    0.447E-02
DAV:  24    -0.491828675440E+03   -0.14922E-03   -0.13852E-03 18520   0.253E-01    0.210E-02
DAV:  25    -0.491828748557E+03   -0.73117E-04   -0.73515E-04 17864   0.202E-01    0.136E-02
DAV:  26    -0.491828790236E+03   -0.41679E-04   -0.39045E-04 16832   0.162E-01    0.114E-02
DAV:  27    -0.491828811380E+03   -0.21144E-04   -0.20364E-04 15992   0.163E-01    0.514E-03
DAV:  28    -0.491828823705E+03   -0.12325E-04   -0.11253E-04 15496   0.117E-01    0.620E-03
DAV:  29    -0.491828830505E+03   -0.68000E-05   -0.61365E-05 14744   0.116E-01    0.370E-03
DAV:  30    -0.491828834126E+03   -0.36204E-05   -0.33184E-05 14096   0.973E-02
   1 F= -.49182883E+03 E0= -.49182883E+03  d E =-.130842E-12  mag=     8.0000
```

Transport needs the bands' slopes within a few kT of each edge, which a uniform mesh smooths over where a valley is narrow. So the levels were found on an 8×6×6 mesh, and its spacing was then halved at some of the places where a band bends sharply near an edge, the sharpest first. That gave 309 distinct k-points, 148 of them on the uniform mesh. 22 valence and 4 conduction levels come within 1.2 eV of the edges, and BoltzTraP2 fitted each by a Fourier series that reaches 95 Å in real space. The density, the levels and the fit took 19373 s on 16 CPUs (AMD EPYC).

These are the levels in eV that VASP returned at the 160 k-points that come nearest to either edge, with the nearest first. V1 is the highest valence level and C1 the lowest conduction level.

| k | V3 | V2 | V1 | C1 | C2 | C3 |
| --- | --- | --- | --- | --- | --- | --- |
| (0.5, 0.5, 0) | 4.0706 | 4.3202 | 4.4239 | 4.7591 | 4.8498 | 5.5367 |
| (0.312, 0.5, 0.083) | 4.0703 | 4.3191 | 4.4054 | 4.7530 | 4.8383 | 5.5343 |
| (0.312, 0.5, 0.167) | 4.0633 | 4.3176 | 4.4078 | 4.7531 | 4.8385 | 5.5336 |
| (0.312, 0.5, 0) | 4.0881 | 4.3242 | 4.4010 | 4.7535 | 4.8377 | 5.5336 |
| (0.312, 0.5, 0.25) | 4.0860 | 4.3195 | 4.4078 | 4.7536 | 4.8382 | 5.5320 |
| (0.25, 0.5, 0.167) | 4.0415 | 4.3258 | 4.3974 | 4.7539 | 4.8324 | 5.5315 |
| (0.25, 0.5, 0.25) | 4.0638 | 4.3247 | 4.3999 | 4.7539 | 4.8322 | 5.5297 |
| (0.25, 0.5, 0.083) | 4.0580 | 4.3291 | 4.3936 | 4.7540 | 4.8320 | 5.5319 |
| (0.25, 0.5, 0.333) | 4.0801 | 4.3251 | 4.4010 | 4.7541 | 4.8315 | 5.5273 |
| (0.25, 0.5, 0.417) | 4.0892 | 4.3257 | 4.4010 | 4.7543 | 4.8308 | 5.5248 |
| (0.312, 0.5, 0.333) | 4.1002 | 4.3225 | 4.4057 | 4.7543 | 4.8375 | 5.5298 |
| (0.25, 0.5, 0) | 4.0726 | 4.3340 | 4.3896 | 4.7544 | 4.8313 | 5.5310 |
| (0.25, 0.5, 0.5) | 4.0926 | 4.3261 | 4.4003 | 4.7547 | 4.8301 | 5.5229 |
| (0.25, 0.5, −0.083) | 4.0811 | 4.3375 | 4.3874 | 4.7549 | 4.8305 | 5.5289 |
| (0.25, 0.5, −0.417) | 4.0918 | 4.3269 | 4.3989 | 4.7550 | 4.8296 | 5.5220 |
| (0.312, 0.5, 0.417) | 4.1080 | 4.3250 | 4.4025 | 4.7550 | 4.8367 | 5.5276 |
| (0.25, 0.5, −0.333) | 4.0890 | 4.3292 | 4.3964 | 4.7553 | 4.8294 | 5.5224 |
| (0.25, 0.5, −0.167) | 4.0847 | 4.3370 | 4.3888 | 4.7553 | 4.8298 | 5.5263 |
| (0.375, 0.5, 0) | 4.0908 | 4.3205 | 4.4126 | 4.7554 | 4.8438 | 5.5354 |
| (0.25, 0.5, −0.25) | 4.0864 | 4.3333 | 4.3926 | 4.7554 | 4.8295 | 5.5239 |
| (0.312, 0.5, 0.5) | 4.1108 | 4.3265 | 4.3991 | 4.7556 | 4.8361 | 5.5260 |
| (0.375, 0.5, 0.167) | 4.0809 | 4.3188 | 4.4158 | 4.7558 | 4.8442 | 5.5350 |
| (0.312, 0.5, −0.417) | 4.1095 | 4.3282 | 4.3962 | 4.7561 | 4.8356 | 5.5253 |
| (0.312, 0.5, −0.25) | 4.1042 | 4.3347 | 4.3919 | 4.7561 | 4.8355 | 5.5272 |
| (0.312, 0.5, −0.333) | 4.1063 | 4.3313 | 4.3937 | 4.7563 | 4.8354 | 5.5257 |
| (0.375, 0.5, −0.167) | 4.1080 | 4.3360 | 4.4007 | 4.7578 | 4.8422 | 5.5320 |
| (0.375, 0.5, 0.333) | 4.1079 | 4.3295 | 4.4077 | 4.7579 | 4.8430 | 5.5315 |
| (0.188, 0.5, 0.5) | 4.0575 | 4.3359 | 4.4008 | 4.7589 | 4.8251 | 5.5196 |
| (0.188, 0.5, −0.417) | 4.0582 | 4.3353 | 4.4018 | 4.7589 | 4.8246 | 5.5187 |
| (0.188, 0.5, 0.417) | 4.0539 | 4.3372 | 4.3984 | 4.7590 | 4.8257 | 5.5216 |
| (0.188, 0.5, −0.333) | 4.0571 | 4.3363 | 4.4007 | 4.7590 | 4.8243 | 5.5191 |
| (0.5, 0.5, 0.167) | 4.1006 | 4.3319 | 4.4172 | 4.7609 | 4.8490 | 5.5350 |
| (0.188, 0.5, 0.333) | 4.0455 | 4.3387 | 4.3952 | 4.7592 | 4.8264 | 5.5242 |
| (0.188, 0.5, 0.25) | 4.0321 | 4.3406 | 4.3915 | 4.7593 | 4.8269 | 5.5267 |
| (0.188, 0.5, −0.25) | 4.0551 | 4.3393 | 4.3972 | 4.7593 | 4.8243 | 5.5207 |
| (0.188, 0.5, 0.167) | 4.0186 | 4.3431 | 4.3875 | 4.7595 | 4.8269 | 5.5283 |
| (0.188, 0.5, −0.167) | 4.0522 | 4.3436 | 4.3918 | 4.7595 | 4.8245 | 5.5231 |
| (0.188, 0.5, 0) | 4.0412 | 4.3488 | 4.3830 | 4.7596 | 4.8258 | 5.5278 |
| (0.188, 0.5, 0.083) | 4.0308 | 4.3465 | 4.3841 | 4.7596 | 4.8265 | 5.5288 |
| (0.188, 0.5, −0.083) | 4.0481 | 4.3476 | 4.3860 | 4.7596 | 4.8251 | 5.5257 |
| (0.375, 0.5, 0.5) | 4.1167 | 4.3355 | 4.3966 | 4.7597 | 4.8418 | 5.5284 |
| (0.375, 0.5, −0.333) | 4.1123 | 4.3403 | 4.3930 | 4.7599 | 4.8414 | 5.5287 |
| (0.5, 0.5, 0.333) | 4.1111 | 4.3475 | 4.4008 | 4.7639 | 4.8477 | 5.5320 |
| (0.5, 0.5, 0.5) | 4.1167 | 4.3521 | 4.3907 | 4.7651 | 4.8472 | 5.5306 |
| (0.125, 0.5, −0.333) | 4.0124 | 4.3482 | 4.4053 | 4.7672 | 4.8208 | 5.5166 |
| (0.125, 0.5, −0.417) | 4.0099 | 4.3491 | 4.4041 | 4.7673 | 4.8211 | 5.5160 |
| (0.125, 0.5, −0.25) | 4.0139 | 4.3491 | 4.4038 | 4.7673 | 4.8207 | 5.5182 |
| (0.125, 0.5, 0.5) | 4.0078 | 4.3514 | 4.4005 | 4.7675 | 4.8216 | 5.5166 |
| (0.125, 0.5, −0.167) | 4.0122 | 4.3518 | 4.3997 | 4.7675 | 4.8208 | 5.5204 |
| (0.125, 0.5, 0.417) | 4.0060 | 4.3546 | 4.3955 | 4.7678 | 4.8222 | 5.5184 |
| (0.125, 0.5, −0.083) | 4.0072 | 4.3558 | 4.3937 | 4.7678 | 4.8211 | 5.5228 |
| (0.125, 0.5, 0) | 4.0004 | 4.3601 | 4.3874 | 4.7682 | 4.8216 | 5.5246 |
| (0.125, 0.5, 0.333) | 4.0025 | 4.3580 | 4.3900 | 4.7682 | 4.8227 | 5.5208 |
| (0.125, 0.5, 0.083) | 3.9935 | 4.3632 | 4.3828 | 4.7685 | 4.8223 | 5.5254 |
| (0.125, 0.5, 0.25) | 3.9964 | 4.3612 | 4.3851 | 4.7685 | 4.8228 | 5.5232 |
| (0.125, 0.5, 0.167) | 3.9897 | 4.3635 | 4.3821 | 4.7686 | 4.8228 | 5.5249 |
| (0.062, 0.5, −0.25) | 3.9723 | 4.3585 | 4.4075 | 4.7760 | 4.8186 | 5.5170 |
| (0.062, 0.5, −0.167) | 3.9774 | 4.3587 | 4.4065 | 4.7761 | 4.8185 | 5.5191 |
| (0.062, 0.5, −0.333) | 3.9645 | 4.3598 | 4.4064 | 4.7761 | 4.8189 | 5.5153 |
| (0, 0.5, 0) | 3.9645 | 4.3628 | 4.4057 | 4.7802 | 4.8176 | 5.5212 |
| (0, 0.5, 0.083) | 3.9636 | 4.3632 | 4.4055 | 4.7802 | 4.8177 | 5.5207 |
| (0, 0.5, 0.167) | 3.9600 | 4.3642 | 4.4047 | 4.7803 | 4.8180 | 5.5195 |
| (0.062, 0.5, −0.083) | 3.9781 | 4.3602 | 4.4036 | 4.7763 | 4.8185 | 5.5209 |
| (0.062, 0.5, −0.417) | 3.9594 | 4.3626 | 4.4032 | 4.7762 | 4.8193 | 5.5144 |
| (0, 0.5, 0.25) | 3.9524 | 4.3661 | 4.4031 | 4.7804 | 4.8184 | 5.5177 |
| (0, 0.5, 0.333) | 3.9460 | 4.3690 | 4.4006 | 4.7804 | 4.8187 | 5.5158 |
| (0.062, 0.5, 0.5) | 3.9581 | 4.3662 | 4.3986 | 4.7764 | 4.8197 | 5.5145 |
| (0.062, 0.5, 0) | 3.9758 | 4.3626 | 4.3998 | 4.7766 | 4.8188 | 5.5222 |
| (0.062, 0.5, 0.417) | 3.9607 | 4.3698 | 4.3937 | 4.7767 | 4.8200 | 5.5158 |
| (0.062, 0.5, 0.083) | 3.9724 | 4.3654 | 4.3959 | 4.7769 | 4.8192 | 5.5224 |
| (0.062, 0.5, 0.333) | 3.9640 | 4.3718 | 4.3904 | 4.7770 | 4.8202 | 5.5178 |
| (0.062, 0.5, 0.167) | 3.9688 | 4.3683 | 4.3925 | 4.7772 | 4.8197 | 5.5217 |
| (0.062, 0.5, 0.25) | 3.9659 | 4.3709 | 4.3903 | 4.7772 | 4.8200 | 5.5199 |
| (0, 0.5, 0.417) | 3.9414 | 4.3718 | 4.3980 | 4.7803 | 4.8190 | 5.5144 |
| (0, 0.5, 0.5) | 3.9384 | 4.3730 | 4.3968 | 4.7803 | 4.8192 | 5.5138 |
| (0.312, −0.417, 0.083) | 4.0943 | 4.2531 | 4.3775 | 4.8098 | 4.8924 | 5.5625 |
| (0.312, 0.417, 0.167) | 4.1063 | 4.2858 | 4.3559 | 4.7995 | 4.8838 | 5.5355 |
| (0.312, −0.417, 0.25) | 4.0273 | 4.2630 | 4.3762 | 4.8167 | 4.8955 | 5.6054 |
| (0.312, −0.417, −0.25) | 4.1248 | 4.2971 | 4.3474 | 4.8002 | 4.8890 | 5.5291 |
| (0.25, −0.417, 0.25) | 4.0262 | 4.2594 | 4.3745 | 4.8185 | 4.8890 | 5.6028 |
| (0.25, −0.417, 0.167) | 4.0479 | 4.2572 | 4.3736 | 4.8161 | 4.8879 | 5.5807 |
| (0.312, 0.417, 0.333) | 4.1332 | 4.2773 | 4.3598 | 4.8028 | 4.8823 | 5.5454 |
| (0.25, −0.417, 0.333) | 4.0401 | 4.2653 | 4.3728 | 4.8193 | 4.8893 | 5.6092 |
| (0.188, −0.417, 0.333) | 4.0280 | 4.2727 | 4.3726 | 4.8252 | 4.8828 | 5.6063 |
| (0.125, −0.417, 0.417) | 4.0042 | 4.2913 | 4.3718 | 4.8344 | 4.8771 | 5.5829 |
| (0.125, −0.417, 0.5) | 4.0014 | 4.2904 | 4.3715 | 4.8348 | 4.8768 | 5.5618 |
| (0.188, −0.417, 0.25) | 4.0205 | 4.2719 | 4.3715 | 4.8240 | 4.8825 | 5.5998 |
| (0.188, −0.417, 0.417) | 4.0341 | 4.2754 | 4.3714 | 4.8253 | 4.8826 | 5.5851 |
| (0.25, 0.417, 0.25) | 4.0874 | 4.2911 | 4.3444 | 4.8058 | 4.8779 | 5.5354 |
| (0.125, −0.417, 0.333) | 4.0072 | 4.2930 | 4.3704 | 4.8334 | 4.8771 | 5.6036 |
| (0.25, −0.417, 0.083) | 4.0727 | 4.2602 | 4.3702 | 4.8128 | 4.8864 | 5.5596 |
| (0.312, 0.417, 0) | 4.0505 | 4.3047 | 4.3407 | 4.8063 | 4.8862 | 5.5509 |
| (0.062, −0.417, −0.417) | 3.9536 | 4.3040 | 4.3699 | 4.8437 | 4.8732 | 5.5426 |
| (0.25, 0.417, 0.167) | 4.0673 | 4.2967 | 4.3385 | 4.8064 | 4.8786 | 5.5336 |
| (0.25, −0.417, −0.25) | 4.0943 | 4.2951 | 4.3456 | 4.8067 | 4.8842 | 5.5256 |
| (0.062, −0.417, 0.5) | 3.9618 | 4.3078 | 4.3694 | 4.8426 | 4.8734 | 5.5609 |
| (0.125, −0.417, −0.417) | 4.0029 | 4.2909 | 4.3693 | 4.8346 | 4.8763 | 5.5432 |
| (0.312, −0.417, −0.417) | 4.0916 | 4.3025 | 4.3466 | 4.8070 | 4.8923 | 5.5518 |
| (0.062, −0.417, −0.333) | 3.9696 | 4.3020 | 4.3692 | 4.8442 | 4.8728 | 5.5286 |
| (0.25, 0.417, 0.333) | 4.0987 | 4.2855 | 4.3498 | 4.8072 | 4.8775 | 5.5433 |
| (0.25, −0.417, 0.417) | 4.0514 | 4.2729 | 4.3686 | 4.8183 | 4.8889 | 5.5879 |
| (0.188, −0.417, 0.167) | 4.0190 | 4.2737 | 4.3682 | 4.8221 | 4.8816 | 5.5777 |
| (0.188, −0.417, 0.5) | 4.0395 | 4.2792 | 4.3681 | 4.8243 | 4.8819 | 5.5639 |
| (0.062, −0.417, 0.417) | 3.9741 | 4.3124 | 4.3675 | 4.8412 | 4.8733 | 5.5818 |
| (0.25, 0.417, 0.083) | 4.0416 | 4.3047 | 4.3309 | 4.8088 | 4.8794 | 5.5382 |
| (0.125, −0.417, 0.25) | 4.0090 | 4.2955 | 4.3673 | 4.8322 | 4.8767 | 5.5967 |
| (0.062, −0.417, −0.25) | 3.9896 | 4.3024 | 4.3672 | 4.8438 | 4.8723 | 5.5202 |
| (0.25, −0.417, −0.333) | 4.0846 | 4.2939 | 4.3481 | 4.8091 | 4.8853 | 5.5341 |
| (0.25, −0.417, 0) | 4.0903 | 4.2679 | 4.3645 | 4.8094 | 4.8849 | 5.5418 |
| (0.25, 0.417, 0.417) | 4.1012 | 4.2791 | 4.3551 | 4.8101 | 4.8775 | 5.5564 |
| (0.125, −0.417, −0.333) | 4.0109 | 4.2930 | 4.3656 | 4.8337 | 4.8757 | 5.5289 |
| (0.125, 0.417, −0.25) | 3.9893 | 4.3031 | 4.3654 | 4.8298 | 4.8724 | 5.5963 |
| (0.062, 0.417, −0.167) | 3.9641 | 4.3177 | 4.3653 | 4.8376 | 4.8711 | 5.5744 |
| (0.125, 0.417, −0.333) | 3.9947 | 4.3040 | 4.3649 | 4.8285 | 4.8723 | 5.6035 |
| (0, 0.417, 0.167) | 3.9869 | 4.3085 | 4.3647 | 4.8472 | 4.8711 | 5.5200 |
| (0.062, 0.417, −0.25) | 3.9648 | 4.3211 | 4.3647 | 4.8363 | 4.8712 | 5.5941 |
| (0.062, −0.417, 0.333) | 3.9845 | 4.3169 | 4.3647 | 4.8399 | 4.8730 | 5.6016 |
| (0, 0.417, 0.083) | 3.9884 | 4.3113 | 4.3646 | 4.8460 | 4.8708 | 5.5250 |
| (0.312, −0.417, 0.417) | 4.0550 | 4.2854 | 4.3645 | 4.8152 | 4.8954 | 5.5910 |
| (0, 0.417, 0.25) | 3.9797 | 4.3087 | 4.3642 | 4.8474 | 4.8715 | 5.5218 |
| (0.062, −0.417, −0.167) | 4.0025 | 4.3054 | 4.3642 | 4.8428 | 4.8718 | 5.5185 |
| (0, 0.417, 0) | 3.9856 | 4.3161 | 4.3640 | 4.8443 | 4.8705 | 5.5364 |
| (0.188, 0.417, −0.333) | 4.0393 | 4.2849 | 4.3639 | 4.8227 | 4.8749 | 5.6065 |
| (0.25, 0.417, 0) | 4.0402 | 4.3160 | 4.3213 | 4.8124 | 4.8799 | 5.5489 |
| (0.312, 0.417, 0.5) | 4.1216 | 4.2706 | 4.3614 | 4.8124 | 4.8839 | 5.5758 |
| (0.25, −0.417, −0.417) | 4.0735 | 4.2881 | 4.3549 | 4.8125 | 4.8867 | 5.5484 |
| (0.062, 0.417, −0.083) | 3.9652 | 4.3145 | 4.3637 | 4.8395 | 4.8711 | 5.5550 |
| (0.188, −0.417, 0.083) | 4.0377 | 4.2784 | 4.3632 | 4.8199 | 4.8805 | 5.5566 |
| (0, 0.417, 0.333) | 3.9679 | 4.3120 | 4.3631 | 4.8467 | 4.8718 | 5.5300 |
| (0.188, −0.417, −0.417) | 4.0458 | 4.2839 | 4.3630 | 4.8225 | 4.8810 | 5.5453 |
| (0, 0.417, −0.083) | 3.9811 | 4.3220 | 4.3628 | 4.8425 | 4.8705 | 5.5530 |
| (0.125, −0.417, 0.167) | 4.0108 | 4.2987 | 4.3628 | 4.8310 | 4.8761 | 5.5749 |
| (0.25, 0.417, 0.5) | 4.0960 | 4.2737 | 4.3597 | 4.8137 | 4.8781 | 5.5735 |
| (0.25, −0.417, 0.5) | 4.0623 | 4.2808 | 4.3624 | 4.8158 | 4.8880 | 5.5669 |
| (0.188, 0.417, −0.417) | 4.0482 | 4.2852 | 4.3623 | 4.8207 | 4.8745 | 5.5897 |
| (0.25, 0.417, −0.417) | 4.0850 | 4.2721 | 4.3620 | 4.8171 | 4.8789 | 5.5927 |
| (0.125, 0.417, −0.167) | 3.9839 | 4.3039 | 4.3618 | 4.8313 | 4.8724 | 5.5772 |
| (0, 0.417, 0.417) | 3.9570 | 4.3178 | 4.3613 | 4.8451 | 4.8719 | 5.5437 |
| (0.062, −0.417, 0.25) | 3.9918 | 4.3204 | 4.3613 | 4.8390 | 4.8725 | 5.5943 |
| (0, 0.417, −0.167) | 3.9766 | 4.3277 | 4.3611 | 4.8411 | 4.8706 | 5.5729 |
| (0.062, 0.417, −0.333) | 3.9668 | 4.3248 | 4.3610 | 4.8356 | 4.8713 | 5.6014 |
| (0.062, −0.417, −0.083) | 4.0078 | 4.3104 | 4.3609 | 4.8414 | 4.8715 | 5.5237 |
| (0.062, 0.417, 0) | 3.9700 | 4.3117 | 4.3607 | 4.8412 | 4.8712 | 5.5389 |
| (0.125, −0.417, −0.25) | 4.0211 | 4.2967 | 4.3607 | 4.8323 | 4.8750 | 5.5205 |
| (0.25, 0.417, −0.333) | 4.0706 | 4.2760 | 4.3605 | 4.8195 | 4.8797 | 5.6098 |
| (0.125, 0.417, −0.417) | 3.9991 | 4.3069 | 4.3601 | 4.8277 | 4.8722 | 5.5865 |
| (0.25, 0.417, −0.083) | 4.0415 | 4.3095 | 4.3298 | 4.8162 | 4.8802 | 5.5646 |
| (0.188, 0.417, 0.333) | 4.0515 | 4.3017 | 4.3394 | 4.8164 | 4.8739 | 5.5402 |
| (0.188, 0.417, 0.25) | 4.0401 | 4.3075 | 4.3312 | 4.8166 | 4.8742 | 5.5324 |
| (0.188, −0.417, −0.083) | 4.0595 | 4.2920 | 4.3514 | 4.8169 | 4.8788 | 5.5265 |
| (0, 0.417, 0.5) | 3.9558 | 4.3246 | 4.3592 | 4.8433 | 4.8719 | 5.5617 |
| (0.188, 0.417, 0.417) | 4.0561 | 4.2951 | 4.3484 | 4.8171 | 4.8738 | 5.5533 |
| (0, 0.417, −0.25) | 3.9725 | 4.3321 | 4.3589 | 4.8405 | 4.8708 | 5.5933 |
| (0.188, 0.417, 0.167) | 4.0231 | 4.3126 | 4.3246 | 4.8179 | 4.8746 | 5.5306 |
| (0.062, −0.417, 0.167) | 3.9974 | 4.3219 | 4.3583 | 4.8388 | 4.8720 | 5.5731 |
| (0.188, −0.417, 0) | 4.0514 | 4.2851 | 4.3570 | 4.8180 | 4.8795 | 5.5388 |
| (0.062, −0.417, 0) | 4.0070 | 4.3160 | 4.3582 | 4.8401 | 4.8714 | 5.5356 |
| (0.188, −0.417, −0.25) | 4.0590 | 4.2939 | 4.3513 | 4.8182 | 4.8792 | 5.5225 |
| (0.125, −0.417, 0.083) | 4.0156 | 4.3022 | 4.3578 | 4.8300 | 4.8753 | 5.5540 |
| (0.188, 0.417, 0.5) | 4.0544 | 4.2891 | 4.3566 | 4.8187 | 4.8741 | 5.5704 |

BoltzTraP2 returned 4.4236 eV for the valence band's top and 4.7526 eV for the conduction band's bottom. Their difference is a gap of 0.329 eV, against 0.227 eV in the run that relaxed the cell, which had rVV10 and other settings, and no Hubbard term. The gap is left as it is, with no hybrid's correction.

A series can swing between its points, so 40 further k-points beside the edges were calculated and kept out of the fit:

| k | V1 calculated | V1 fitted | C1 calculated | C1 fitted |
| --- | --- | --- | --- | --- |
| (0.259, 0.495, 0.007) | 4.3897 | 4.3894 | 4.7542 | 4.7542 |
| (0.256, −0.474, −0.019) | 4.3923 | 4.3922 | 4.7598 | 4.7598 |
| (0.226, −0.484, 0.047) | 4.3911 | 4.3910 | 4.7584 | 4.7582 |
| (0.206, −0.432, −0.038) | 4.3674 | 4.3671 | 4.7969 | 4.7968 |
| (0.259, 0.495, 0.174) | 4.3980 | 4.3979 | 4.7532 | 4.7533 |
| (0.256, −0.474, 0.148) | 4.3989 | 4.3996 | 4.7620 | 4.7617 |
| (0.226, −0.484, 0.214) | 4.3973 | 4.3977 | 4.7593 | 4.7591 |
| (0.206, −0.432, 0.129) | 4.3774 | 4.3774 | 4.8009 | 4.8008 |
| (0.259, 0.495, 0.341) | 4.4013 | 4.4012 | 4.7536 | 4.7536 |
| (0.256, −0.474, 0.315) | 4.3998 | 4.4000 | 4.7630 | 4.7628 |
| (0.226, −0.484, 0.381) | 4.3996 | 4.3997 | 4.7594 | 4.7592 |
| (0.206, −0.432, 0.295) | 4.3817 | 4.3819 | 4.8042 | 4.8040 |
| (0.259, 0.495, −0.493) | 4.4001 | 4.4002 | 4.7548 | 4.7548 |
| (0.256, −0.474, 0.481) | 4.3954 | 4.3953 | 4.7618 | 4.7617 |
| (0.226, −0.484, −0.453) | 4.3981 | 4.3979 | 4.7585 | 4.7585 |
| (0.206, −0.432, 0.462) | 4.3782 | 4.3783 | 4.8035 | 4.8033 |
| (0.259, 0.495, −0.326) | 4.3957 | 4.3958 | 4.7559 | 4.7559 |
| (0.256, −0.474, −0.352) | 4.3898 | 4.3894 | 4.7597 | 4.7598 |
| (0.226, −0.484, −0.286) | 4.3931 | 4.3930 | 4.7577 | 4.7577 |
| (0.206, −0.432, −0.371) | 4.3689 | 4.3687 | 4.7995 | 4.7994 |
| (0.384, 0.495, 0.007) | 4.4136 | 4.4136 | 4.7559 | 4.7559 |
| (0.381, −0.474, −0.019) | 4.4123 | 4.4111 | 4.7609 | 4.7606 |
| (0.351, −0.484, 0.047) | 4.4115 | 4.4120 | 4.7571 | 4.7569 |
| (0.331, −0.432, −0.038) | 4.3851 | 4.3831 | 4.7875 | 4.7868 |
| (0.384, 0.495, 0.174) | 4.4163 | 4.4157 | 4.7558 | 4.7560 |
| (0.381, −0.474, 0.148) | 4.4129 | 4.4154 | 4.7647 | 4.7639 |
| (0.351, −0.484, 0.214) | 4.4111 | 4.4122 | 4.7595 | 4.7591 |
| (0.331, −0.432, 0.129) | 4.3902 | 4.3915 | 4.7956 | 4.7948 |
| (0.384, 0.495, 0.341) | 4.4075 | 4.4066 | 4.7582 | 4.7583 |
| (0.381, −0.474, 0.315) | 4.4024 | 4.4069 | 4.7668 | 4.7664 |
| (0.351, −0.484, 0.381) | 4.4015 | 4.4029 | 4.7604 | 4.7604 |
| (0.331, −0.432, 0.295) | 4.3834 | 4.3859 | 4.7999 | 4.7992 |
| (−0.491, 0.495, 0.007) | 4.4238 | 4.4236 | 4.7593 | 4.7592 |
| (−0.493, −0.474, −0.019) | 4.4199 | 4.4191 | 4.7636 | 4.7634 |
| (0.476, −0.484, 0.047) | 4.4216 | 4.4223 | 4.7618 | 4.7616 |
| (0.456, −0.432, −0.038) | 4.3986 | 4.3951 | 4.7886 | 4.7877 |
| (−0.491, 0.495, 0.174) | 4.4165 | 4.4154 | 4.7606 | 4.7607 |
| (−0.493, −0.474, 0.148) | 4.4101 | 4.4153 | 4.7688 | 4.7681 |
| (0.476, −0.484, 0.214) | 4.4108 | 4.4149 | 4.7658 | 4.7653 |
| (0.456, −0.432, 0.129) | 4.3920 | 4.3988 | 4.7987 | 4.7964 |

Over all the bands, weighted by how near each level is to its edge, the root mean square miss is 1.5 meV. The series doesn't overshoot the calculated edges.

### Valleys and band edges

A valley is a minimum of a band's distance from the gap. Minima with a barrier of under 15 meV between them count as one valley, which is placed at a point of symmetry if it holds one, and its depth is that of its lowest point. These lie within 0.3 eV of their edge. Copies are those that symmetry makes, less any that are joined in that way, and more copies or bands hold more carriers at the same energy. Each band here holds one electron to a cell, since the two spins are counted apart.

| Carriers | k | Depth (eV) | Copies | Bands |
| --- | --- | --- | --- | --- |
| holes | (0.5, 0.5, 0) | 0.000 | 1 | 1 |
| holes | (0, 0.5, 0.5) | 0.051 | 1 | 1 |
| holes | (0, 0, 0) | 0.067 | 1 | 1 |
| holes | (0.5, 0.5, 0.5) | 0.072 | 1 | 1 |
| holes | (0, 0, 0.5) | 0.098 | 1 | 1 |
| holes | (0.483, −0.367, −0.208) | 0.250 | 2 | 1 |
| electrons | (0.5, 0.5, 0) | 0.000 | 1 | 1 |
| electrons | (0, 0.5, 0) | 0.065 | 1 | 1 |

The highest valence band is 0.32 eV wide among the calculated points, and the lowest conduction band 0.50 eV.

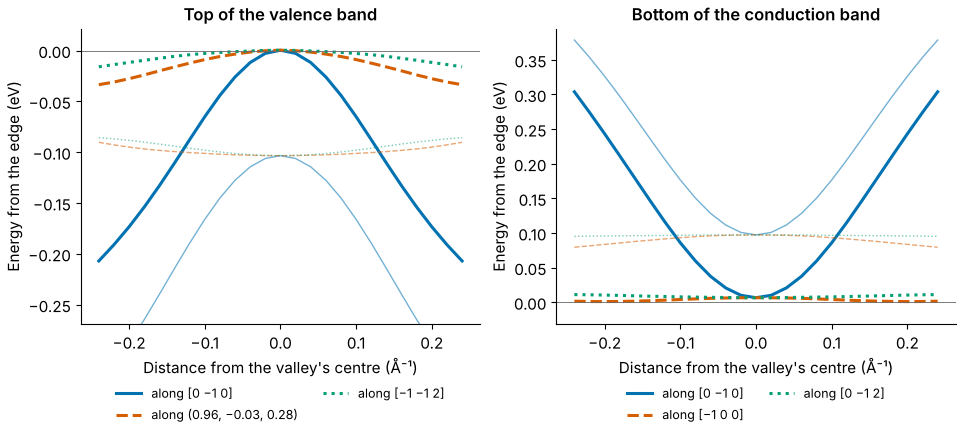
The interpolated bands of ErCrInO5 (S442) near each edge, in r²SCAN+U, along the three principal axes of that side's conductivity. Thick lines are the band at the edge, and thin ones any of the next three that come into view. The two panels have their own scales.

The band at the holes' edge, in eV from that edge, through k = (0.5, 0.5, 0):

| Distance (Å⁻¹) | Along [0 −1 0] | Along (0.96, −0.03, 0.28) | Along [−1 −1 2] |
| --- | --- | --- | --- |
| −0.24 | −0.2070 | −0.0336 | −0.0160 |
| −0.22 | −0.1910 | −0.0310 | −0.0138 |
| −0.20 | −0.1734 | −0.0277 | −0.0117 |
| −0.18 | −0.1540 | −0.0240 | −0.0096 |
| −0.16 | −0.1330 | −0.0200 | −0.0076 |
| −0.14 | −0.1107 | −0.0161 | −0.0057 |
| −0.12 | −0.0877 | −0.0124 | −0.0041 |
| −0.10 | −0.0651 | −0.0089 | −0.0029 |
| −0.08 | −0.0441 | −0.0059 | −0.0019 |
| −0.06 | −0.0260 | −0.0035 | −0.0011 |
| −0.04 | −0.0118 | −0.0015 | −0.0004 |
| −0.02 | −0.0028 | −0.0002 | 0.0001 |
| 0.00 | 0.0003 | 0.0003 | 0.0003 |
| 0.02 | −0.0028 | −0.0002 | 0.0001 |
| 0.04 | −0.0118 | −0.0015 | −0.0004 |
| 0.06 | −0.0260 | −0.0035 | −0.0011 |
| 0.08 | −0.0441 | −0.0059 | −0.0019 |
| 0.10 | −0.0651 | −0.0089 | −0.0029 |
| 0.12 | −0.0877 | −0.0124 | −0.0041 |
| 0.14 | −0.1107 | −0.0161 | −0.0057 |
| 0.16 | −0.1330 | −0.0200 | −0.0076 |
| 0.18 | −0.1540 | −0.0240 | −0.0096 |
| 0.20 | −0.1734 | −0.0277 | −0.0117 |
| 0.22 | −0.1910 | −0.0310 | −0.0138 |
| 0.24 | −0.2070 | −0.0336 | −0.0160 |

Its rise is its mean move away from the gap at ±0.04 Å⁻¹, and a parabola has m/mₑ = 3.81 eV Å² × k² over that rise. These masses are the fitted series' at this one point, and the next section's average over all the warm carriers. A rise that is smaller than the fit's miss of 1.5 meV gives only a rough one.

| Along | Rise (meV) | Mass (mₑ) |
| --- | --- | --- |
| [0 −1 0] | 12.10 | 0.50 |
| (0.96, −0.03, 0.28) | 1.80 | 3.4 |
| [−1 −1 2] | 0.70 | 8.7 |

The band at the electrons' edge, in eV from that edge, through k = (0.5, 0.5, 0):

| Distance (Å⁻¹) | Along [0 −1 0] | Along [−1 0 0] | Along [0 −1 2] |
| --- | --- | --- | --- |
| −0.24 | 0.3039 | 0.0015 | 0.0110 |
| −0.22 | 0.2741 | 0.0010 | 0.0107 |
| −0.20 | 0.2432 | 0.0009 | 0.0103 |
| −0.18 | 0.2113 | 0.0011 | 0.0098 |
| −0.16 | 0.1790 | 0.0015 | 0.0092 |
| −0.14 | 0.1467 | 0.0022 | 0.0087 |
| −0.12 | 0.1153 | 0.0030 | 0.0082 |
| −0.10 | 0.0858 | 0.0039 | 0.0077 |
| −0.08 | 0.0595 | 0.0048 | 0.0074 |
| −0.06 | 0.0373 | 0.0056 | 0.0071 |
| −0.04 | 0.0206 | 0.0061 | 0.0068 |
| −0.02 | 0.0100 | 0.0064 | 0.0066 |
| 0.00 | 0.0065 | 0.0065 | 0.0065 |
| 0.02 | 0.0100 | 0.0064 | 0.0066 |
| 0.04 | 0.0206 | 0.0061 | 0.0068 |
| 0.06 | 0.0373 | 0.0056 | 0.0071 |
| 0.08 | 0.0595 | 0.0048 | 0.0074 |
| 0.10 | 0.0858 | 0.0039 | 0.0077 |
| 0.12 | 0.1153 | 0.0030 | 0.0082 |
| 0.14 | 0.1467 | 0.0022 | 0.0087 |
| 0.16 | 0.1790 | 0.0015 | 0.0092 |
| 0.18 | 0.2113 | 0.0011 | 0.0098 |
| 0.20 | 0.2432 | 0.0009 | 0.0103 |
| 0.22 | 0.2741 | 0.0010 | 0.0107 |
| 0.24 | 0.3039 | 0.0015 | 0.0110 |

Its rises and masses are found in the same way. A rise that is smaller than the fit's miss gives only a rough mass.

| Along | Rise (meV) | Mass (mₑ) |
| --- | --- | --- |
| [0 −1 0] | 14.10 | 0.43 |
| [−1 0 0] | −0.40 | bends towards the gap |
| [0 −1 2] | 0.30 | 20 |

### Effective masses

The mass that counts for conduction averages over every valley and band that the carriers occupy. With one time τ between collisions, σ = ne²τ/m, so the calculated σ/τ and n give the tensor 1/m without any knowledge of τ.

For holes at 300 K, BoltzTraP2 returned these densities and conductivities, with σ/τ in 10¹⁶ S/(m s):

| Fermi level into the band (eV) | Holes per cm³ | xx | xy | xz | yy | yz | zz |
| --- | --- | --- | --- | --- | --- | --- | --- |
| −0.250 | 1.03×10¹⁶ | 0.0030 | 0.0013 | 0.0007 | 0.0457 | 0.0004 | 0.0008 |
| −0.230 | 2.24×10¹⁶ | 0.0064 | 0.0029 | 0.0015 | 0.0990 | 0.0008 | 0.0016 |
| −0.210 | 4.85×10¹⁶ | 0.0139 | 0.0063 | 0.0033 | 0.2146 | 0.0018 | 0.0036 |
| −0.190 | 1.05×10¹⁷ | 0.0302 | 0.0137 | 0.0071 | 0.4651 | 0.0039 | 0.0078 |
| −0.170 | 2.28×10¹⁷ | 0.0654 | 0.0298 | 0.0153 | 1.0079 | 0.0084 | 0.0168 |
| −0.150 | 4.93×10¹⁷ | 0.1416 | 0.0645 | 0.0332 | 2.1836 | 0.0182 | 0.0364 |
| −0.130 | 1.07×10¹⁸ | 0.3067 | 0.1395 | 0.0718 | 4.7274 | 0.0394 | 0.0787 |
| −0.110 | 2.31×10¹⁸ | 0.6633 | 0.3014 | 0.1551 | 10.2205 | 0.0852 | 0.1699 |
| −0.090 | 4.99×10¹⁸ | 1.4307 | 0.6481 | 0.3333 | 22.0296 | 0.1835 | 0.3650 |
| −0.070 | 1.07×10¹⁹ | 3.0693 | 1.3817 | 0.7096 | 47.1804 | 0.3921 | 0.7767 |
| −0.050 | 2.27×10¹⁹ | 6.5114 | 2.8925 | 1.4814 | 99.7158 | 0.8247 | 1.6197 |
| −0.030 | 4.71×10¹⁹ | 13.5261 | 5.8456 | 2.9776 | 205.3130 | 1.6792 | 3.2497 |
| −0.010 | 9.41×10¹⁹ | 27.1352 | 11.1064 | 5.6022 | 403.2060 | 3.2166 | 6.1013 |

Between those rows, the 3.7×10¹⁷ holes per cm³ of a net doping of 10¹⁷ have this σ/τ, in the same unit:

```
    0.1051     0.0478     0.0246
    0.0478     1.6200     0.0135
    0.0246     0.0135     0.0270
```

Dividing by ne²/mₑ = 1.032, also in that unit, gives 1/m in 1/mₑ:

```
    0.102     0.046     0.024
    0.046     1.570     0.013
    0.024     0.013     0.026
```

Its principal masses are 0.64 along [0 1 0], 9.3 along (0.96, −0.03, 0.28) and over 30 along [−1 −1 2]. The conductivity mass of grains side by side is their harmonic mean, 1.77 mₑ. The Fermi level lies 0.158 eV from the edge, inside the gap, where one parabolic band of free electrons would hold 5.62×10¹⁶ per cm³. The density-of-states mass is therefore (3.66×10¹⁷/5.62×10¹⁶)^(2/3) = 3.49 mₑ.

With four different tenths of the k-points left out of the fit, though never the two at the edges, the conductivity mass is 1.764, 1.770, 1.773 and 1.779. Its largest change, 0.012 mₑ, is taken as the error from the sampling.

For electrons at 300 K, BoltzTraP2 returned these densities and conductivities, with σ/τ in 10¹⁶ S/(m s):

| Fermi level into the band (eV) | Electrons per cm³ | xx | xy | xz | yy | yz | zz |
| --- | --- | --- | --- | --- | --- | --- | --- |
| −0.249 | 1.32×10¹⁶ | 0.0012 | 0.0004 | 0.0000 | 0.0912 | 0.0001 | 0.0001 |
| −0.229 | 2.86×10¹⁶ | 0.0026 | 0.0009 | 0.0001 | 0.1976 | 0.0003 | 0.0003 |
| −0.209 | 6.19×10¹⁶ | 0.0056 | 0.0021 | 0.0001 | 0.4282 | 0.0007 | 0.0006 |
| −0.189 | 1.34×10¹⁷ | 0.0121 | 0.0045 | 0.0003 | 0.9281 | 0.0015 | 0.0014 |
| −0.169 | 2.91×10¹⁷ | 0.0261 | 0.0097 | 0.0007 | 2.0109 | 0.0032 | 0.0030 |
| −0.149 | 6.29×10¹⁷ | 0.0566 | 0.0209 | 0.0015 | 4.3550 | 0.0069 | 0.0066 |
| −0.129 | 1.36×10¹⁸ | 0.1223 | 0.0452 | 0.0032 | 9.4217 | 0.0150 | 0.0142 |
| −0.109 | 2.94×10¹⁸ | 0.2634 | 0.0977 | 0.0069 | 20.3367 | 0.0322 | 0.0307 |
| −0.089 | 6.32×10¹⁸ | 0.5630 | 0.2102 | 0.0147 | 43.6848 | 0.0685 | 0.0658 |
| −0.069 | 1.35×10¹⁹ | 1.1852 | 0.4485 | 0.0310 | 92.8891 | 0.1432 | 0.1393 |
| −0.049 | 2.81×10¹⁹ | 2.4178 | 0.9406 | 0.0635 | 193.4730 | 0.2881 | 0.2876 |
| −0.029 | 5.66×10¹⁹ | 4.6487 | 1.9101 | 0.1229 | 387.4290 | 0.5390 | 0.5669 |

Between those rows, the 3.7×10¹⁷ electrons per cm³ of a net doping of 10¹⁷ have this σ/τ, in the same unit:

```
    0.0329     0.0122     0.0009
    0.0122     2.5334     0.0040
    0.0009     0.0040     0.0038
```

Dividing by ne²/mₑ = 1.032, also in that unit, gives 1/m in 1/mₑ:

```
    0.032     0.012     0.001
    0.012     2.456     0.004
    0.001     0.004     0.004
```

Its principal masses are 0.41 along [0 1 0], over 30 along [1 0 0] and over 30 along [0 −1 2]. The conductivity mass of grains side by side is their harmonic mean, 1.20 mₑ. The Fermi level lies 0.163 eV from the edge, inside the gap, where one parabolic band of free electrons would hold 4.58×10¹⁶ per cm³. The density-of-states mass is therefore (3.66×10¹⁷/4.58×10¹⁶)^(2/3) = 4.00 mₑ.

With four different tenths of the k-points left out of the fit, though never the two at the edges, the conductivity mass is 1.208, 1.207, 1.208 and 1.207. Its largest change, 0.0037 mₑ, is taken as the error from the sampling. BoltzTraP2's four fits and sums, for both carriers, took 15 s on 4 CPUs (AMD EPYC).

Hotter carriers reach further from the edge, where a band is no longer a parabola and other valleys begin:

| Carriers | T (K) | Lightest | Middle | Heaviest | Conductivity mass | Density-of-states mass |
| --- | --- | --- | --- | --- | --- | --- |
| holes | 300 | 0.636 | 9.33 | over 30 | 1.77 | 3.49 |
| holes | 600 | 0.971 | 7.08 | over 30 | 2.53 | 3.73 |
| holes | 900 | 1.44 | 7.06 | over 30 | 3.53 | 3.73 |
| electrons | 300 | 0.407 | over 30 | over 30 | 1.20 | 4.00 |
| electrons | 600 | 0.479 | over 30 | over 30 | 1.42 | 3.22 |
| electrons | 900 | 0.570 | over 30 | over 30 | 1.70 | 2.83 |

### The undoped crystal

A band holds carriers as N = 2(m kT/2πħ²)^(3/2) levels at its edge would, with m the density-of-states mass above. Heat then excites nᵢ = √(N_c N_v) exp(−E_g/2kT) of each kind. The gap is 0.329 eV, as these bands have it, and is kept at its value for atoms at rest.

| T (K) | N_c (per cm³) | N_v (per cm³) | E_g/2kT | nᵢ (per cm³) | Fermi level above the valence top (eV) |
| --- | --- | --- | --- | --- | --- |
| 300 | 2.01×10²⁰ | 1.64×10²⁰ | 6.36 | 3.12×10¹⁷ | 0.162 |
| 600 | 4.10×10²⁰ | 5.11×10²⁰ | 3.18 | 1.90×10¹⁹ | 0.170 |
| 900 | 6.20×10²⁰ | 9.39×10²⁰ | 2.12 | 9.15×10¹⁹ | 0.181 |

### Limits

A mass's error bar is its largest change when a tenth of the k-points is left out of the fit. That covers the sampling alone, and not the functional or the model. Along (0.96, −0.03, 0.28) and [−1 −1 2] the holes' mass is over 3, so their motion that way would be by hopping, and band transport's values along it aren't to be believed. Along [1 0 0] and [0 −1 2] the electrons' mass is over 3, so their motion that way would be by hopping, and band transport's values along it aren't to be believed. Heat excites so many carriers across this gap that a net doping of 10¹⁷ means 3.7×10¹⁷ holes or 3.7×10¹⁷ electrons per cm³ at 300 K, and the masses are for those. Any open shell's filling is the one in which the run settled, and wasn't compared with others. The 4f electrons are held in the core, so their levels and moments, which may trap or scatter carriers, are left out. No Boltzmann mobility is given. Moments that heat has disordered would scatter the carriers and change their bands, which this calculation leaves out. Whether the crystal can be doped is a question for its defects.

## Thermoelectric transport in ErCrInO5 (S442)

The bands are VASP's, in r²SCAN, with a Hubbard U where the polymorph has one.

The values are those of state S442, which stands for the polymorph. The bands, and any rates of scattering, are those of the calculation of the carriers.

### From the bands alone

The Seebeck coefficient S is the mean entropy that a carrier takes with it, over its charge. It depends on how the time between collisions changes with energy, and not on its size, so with few carriers, all of one kind, the bands nearly settle it. Rigid bands are filled to each doping. Two simple models show how much it hangs on the scattering: one time for all carriers, and a rate in proportion to the density of states, as sound waves give. σ/τ is the conductivity for each second of that one time. A mean S is tr(σS)/tr σ, in which each direction counts by its conductivity, so off-diagonal terms can put it outside the three entries shown. The second model's rate can turn the sign of S, which is that model's doing and no prediction. Where heat excites about as many carriers as the doping gives, electrons and holes cancel in S, which then hangs on the gap and on the ratio of their times.

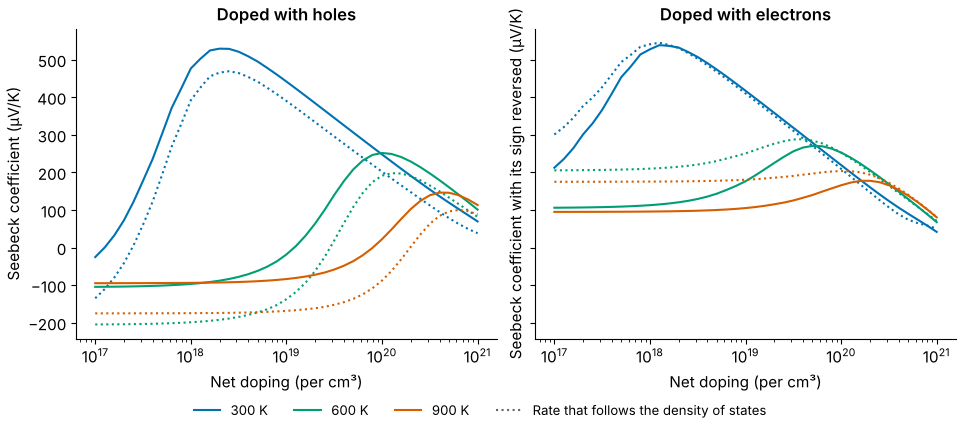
The Seebeck coefficient of ErCrInO5 (S442) from its bands alone, for grains side by side. Solid lines give every carrier the same time between collisions, and dotted ones a rate of scattering in proportion to the density of states.

With holes, BoltzTraP2's sums give the following, with S in μV/K:

| T (K) | Net doping per cm³ | Fermi level into the band (eV) | S xx | S yy | S zz | Mean S | Mean S in the second model | σ/τ (S/(m s)) |
| --- | --- | --- | --- | --- | --- | --- | --- | --- |
| 300 | 10¹⁷ | −0.158 | +498 | −54 | +536 | −25 | −135 | 1.22×10¹⁶ |
| 300 | 3×10¹⁷ | −0.150 | +602 | +138 | +574 | +166 | +48 | 1.25×10¹⁶ |
| 300 | 10¹⁸ | −0.130 | +688 | +463 | +574 | +477 | +392 | 1.95×10¹⁶ |
| 300 | 3×10¹⁸ | −0.103 | +641 | +518 | +502 | +523 | +465 | 4.91×10¹⁶ |
| 300 | 10¹⁹ | −0.072 | +545 | +438 | +403 | +442 | +390 | 1.59×10¹⁷ |
| 300 | 3×10¹⁹ | −0.042 | +454 | +346 | +310 | +350 | +300 | 4.74×10¹⁷ |
| 300 | 10²⁰ | −0.008 | +357 | +243 | +213 | +248 | +202 | 1.54×10¹⁸ |
| 300 | 3×10²⁰ | +0.029 | +274 | +152 | +138 | +158 | +116 | 4.34×10¹⁸ |
| 300 | 10²¹ | +0.089 | +162 | +57 | +72 | +70 | +38 | 1.15×10¹⁹ |
| 600 | 10¹⁷ | −0.170 | +427 | −135 | +332 | −104 | −204 | 5.80×10¹⁷ |
| 600 | 3×10¹⁷ | −0.170 | +428 | −133 | +333 | −103 | −203 | 5.79×10¹⁷ |
| 600 | 10¹⁸ | −0.169 | +429 | −128 | +335 | −97 | −199 | 5.77×10¹⁷ |
| 600 | 3×10¹⁸ | −0.166 | +433 | −111 | +341 | −79 | −186 | 5.71×10¹⁷ |
| 600 | 10¹⁹ | −0.156 | +443 | −53 | +356 | −18 | −137 | 5.59×10¹⁷ |
| 600 | 3×10¹⁹ | −0.132 | +442 | +98 | +364 | +130 | +8 | 6.12×10¹⁷ |
| 600 | 10²⁰ | −0.079 | +381 | +234 | +312 | +252 | +191 | 1.19×10¹⁸ |
| 600 | 3×10²⁰ | −0.018 | +288 | +188 | +233 | +201 | +169 | 3.12×10¹⁸ |
| 600 | 10²¹ | +0.067 | +170 | +86 | +155 | +101 | +82 | 8.48×10¹⁸ |
| 900 | 10¹⁷ | −0.181 | +346 | −125 | +324 | −95 | −175 | 2.16×10¹⁸ |
| 900 | 3×10¹⁷ | −0.181 | +346 | −125 | +324 | −95 | −175 | 2.16×10¹⁸ |
| 900 | 10¹⁸ | −0.181 | +346 | −125 | +324 | −94 | −174 | 2.15×10¹⁸ |
| 900 | 3×10¹⁸ | −0.180 | +346 | −123 | +325 | −92 | −173 | 2.15×10¹⁸ |
| 900 | 10¹⁹ | −0.177 | +346 | −116 | +327 | −84 | −168 | 2.12×10¹⁸ |
| 900 | 3×10¹⁹ | −0.167 | +345 | −95 | +333 | −60 | −154 | 2.07×10¹⁸ |
| 900 | 10²⁰ | −0.137 | +332 | −17 | +336 | +22 | −88 | 2.05×10¹⁸ |
| 900 | 3×10²⁰ | −0.073 | +279 | +107 | +303 | +136 | +57 | 2.82×10¹⁸ |
| 900 | 10²¹ | +0.034 | +175 | +94 | +231 | +113 | +88 | 6.51×10¹⁸ |

With four different tenths of the k-points left out of the fit, the mean S at 300 K and 10¹⁹ holes per cm³ is +441.8, +441.4, +442.0 and +442.3.

With electrons, BoltzTraP2's sums give the following, with S in μV/K:

| T (K) | Net doping per cm³ | Fermi level into the band (eV) | S xx | S yy | S zz | Mean S | Mean S in the second model | σ/τ (S/(m s)) |
| --- | --- | --- | --- | --- | --- | --- | --- | --- |
| 300 | 10¹⁷ | −0.163 | +344 | −238 | +462 | −213 | −301 | 1.30×10¹⁶ |
| 300 | 3×10¹⁷ | −0.155 | +163 | −377 | +351 | −357 | −420 | 1.49×10¹⁶ |
| 300 | 10¹⁸ | −0.135 | −258 | −534 | −73 | −527 | −541 | 2.70×10¹⁶ |
| 300 | 3×10¹⁸ | −0.108 | −421 | −512 | −402 | −511 | −506 | 7.14×10¹⁶ |
| 300 | 10¹⁹ | −0.077 | −360 | −418 | −385 | −417 | −410 | 2.34×10¹⁷ |
| 300 | 3×10¹⁹ | −0.047 | −269 | −324 | −299 | −323 | −315 | 6.98×10¹⁷ |
| 300 | 10²⁰ | −0.011 | −165 | −220 | −196 | −220 | −210 | 2.29×10¹⁸ |
| 300 | 3×10²⁰ | +0.032 | −78 | −128 | −105 | −128 | −111 | 6.52×10¹⁸ |
| 300 | 10²¹ | +0.119 | −10 | −42 | −29 | −42 | −51 | 1.77×10¹⁹ |
| 600 | 10¹⁷ | −0.159 | +427 | −136 | +331 | −106 | −205 | 5.81×10¹⁷ |
| 600 | 3×10¹⁷ | −0.158 | +426 | −138 | +331 | −108 | −206 | 5.82×10¹⁷ |
| 600 | 10¹⁸ | −0.157 | +424 | −143 | +328 | −113 | −210 | 5.86×10¹⁷ |
| 600 | 3×10¹⁸ | −0.155 | +418 | −157 | +320 | −128 | −220 | 5.97×10¹⁷ |
| 600 | 10¹⁹ | −0.145 | +391 | −201 | +287 | −176 | −251 | 6.44×10¹⁷ |
| 600 | 3×10¹⁹ | −0.120 | +271 | −266 | +156 | −253 | −287 | 8.67×10¹⁷ |
| 600 | 10²⁰ | −0.065 | −38 | −255 | −113 | −253 | −253 | 2.04×10¹⁸ |
| 600 | 3×10²⁰ | +0.003 | −107 | −174 | −140 | −173 | −169 | 5.61×10¹⁸ |
| 600 | 10²¹ | +0.115 | −38 | −68 | −56 | −68 | −71 | 1.54×10¹⁹ |
| 900 | 10¹⁷ | −0.148 | +346 | −126 | +324 | −95 | −175 | 2.16×10¹⁸ |
| 900 | 3×10¹⁷ | −0.148 | +346 | −126 | +324 | −95 | −175 | 2.16×10¹⁸ |
| 900 | 10¹⁸ | −0.147 | +346 | −126 | +323 | −96 | −176 | 2.16×10¹⁸ |
| 900 | 3×10¹⁸ | −0.146 | +346 | −128 | +322 | −98 | −177 | 2.17×10¹⁸ |
| 900 | 10¹⁹ | −0.143 | +345 | −134 | +319 | −105 | −181 | 2.20×10¹⁸ |
| 900 | 3×10¹⁹ | −0.134 | +343 | −150 | +308 | −124 | −190 | 2.31×10¹⁸ |
| 900 | 10²⁰ | −0.103 | +315 | −182 | +248 | −166 | −204 | 2.85×10¹⁸ |
| 900 | 3×10²⁰ | −0.033 | +159 | −172 | +52 | −168 | −176 | 5.21×10¹⁸ |
| 900 | 10²¹ | +0.102 | −11 | −81 | −54 | −80 | −81 | 1.32×10¹⁹ |

With four different tenths of the k-points left out of the fit, the mean S at 300 K and 10¹⁹ electrons per cm³ is −417.5, −417.4, −417.5 and −417.4.

### Limits

The error bar on a Seebeck coefficient from the bands alone is its largest change when a tenth of the k-points is left out of the fit. That covers the sampling alone, and not the functional or the model. Along (0.96, −0.03, 0.28) and [−1 −1 2] the holes' mass is over 3, so their motion that way would be by hopping, and band transport's values along it aren't to be believed. Along [1 0 0] and [0 −1 2] the electrons' mass is over 3, so their motion that way would be by hopping, and band transport's values along it aren't to be believed. Heat excites so many carriers across this gap that a net doping of 10¹⁷ means 3.7×10¹⁷ holes or 3.7×10¹⁷ electrons per cm³ at 300 K, and the masses are for those. U − J is 1.8 eV on Cr d, as fixed by matching half of HSE06's gap in this compound. The moments were started parallel, which needn't be the lowest order, and the cell ended with 8.0 μB. That state is kept at every temperature. That parts the two spins' edges by 582 meV for holes and over 1.2 eV for electrons. Once heat disorders the moments both spins would count alike, which can double a band's effective density of states and add up to (k/e) ln 2 to the size of its Seebeck coefficient. Any open shell's filling is the one in which the run settled, and wasn't compared with others. The 4f electrons are held in the core, so their levels and moments, which may trap or scatter carriers, are left out. No power factor is given. Moments that heat has disordered would scatter the carriers and change their bands, which this calculation leaves out. The bands are taken as rigid, and as they are at 0 K. Whether the crystal can be doped so far, or survives these temperatures, isn't decided here.
